# Simulated properties of NaZn6Cu6Ag5I24, polymorph S894

The nominal charges in NaZn6Cu6Ag5I24 are Na +1, Zn +2, Cu +1, Ag +1 and I -1. A structure search gave the polymorphs and their orderings their names. “The learned potential” is the interatomic potential of that search. These logs supplement a report on the compound, whose other calculations supply the inputs that aren't derived here.

S894, an ordered state, as relaxed in r²SCAN+rVV10 with no U, in fractional coordinates:
P1; a 8.792, b 13.401, c 13.850, α 66.0, β 72.0, γ 71.6
Na 0.411 0.041 0.003
Zn 0.087 0.438 0.861
Zn 0.428 0.935 0.693
Zn 0.766 0.436 0.523
Zn 0.090 0.932 0.367
Zn 0.422 0.435 0.194
Zn 0.789 0.919 0.031
Cu 0.508 0.187 0.765
Cu 0.180 0.689 0.944
Cu 0.177 0.184 0.444
Cu 0.839 0.685 0.612
Cu 0.829 0.191 0.110
Cu 0.513 0.685 0.275
Ag 0.930 0.933 0.698
Ag 0.603 0.439 0.858
Ag 0.594 0.933 0.363
Ag 0.263 0.437 0.526
Ag 0.927 0.434 0.194
I 0.973 0.571 0.974
I 0.786 0.069 0.829
I 0.904 0.298 0.904
I 0.706 0.800 0.740
I 0.636 0.062 0.139
I 0.123 0.569 0.659
I 0.239 0.798 0.735
I 0.377 0.307 0.896
I 0.632 0.569 0.638
I 0.462 0.070 0.491
I 0.574 0.302 0.563
I 0.372 0.799 0.406
I 0.298 0.070 0.803
I 0.799 0.572 0.323
I 0.900 0.797 0.407
I 0.041 0.301 0.572
I 0.301 0.571 0.305
I 0.103 0.066 0.167
I 0.235 0.298 0.237
I 0.074 0.813 0.063
I 0.967 0.068 0.478
I 0.463 0.568 0.992
I 0.582 0.797 0.070
I 0.701 0.302 0.241
Na has 6 I at 2.97–3.47 Å; Zn has 4 I at 2.53–2.70 Å; Cu has 4 I at 2.57–2.66 Å; Ag has 4 I at 2.79–2.87 Å.
By those neighbours, no two Na share an anion; no two Zn share an anion; no two Cu share an anion; no two Ag share an anion. All the bonds between cations and anions together form a three-dimensional network.

A calculation below may use another cell or other axes, or relax the structure again.

## Thermal expansion and heat capacity of polymorph S894

The phonons here are calculated in the learned interatomic potential that was used for the structure search.

A harmonic crystal doesn't expand. A real one does because its frequencies change with strain, so that straining it can lower the phonons' free energy at the cost of some elastic energy. Two routes are taken. The first expands to first order about the static structure, which gives every direction. The second finds the least of the free energy over several volumes, which also gives the bulk modulus against temperature, but it keeps the static shape of the cell at each volume. Neither includes the change of frequency that the phonons' own amplitudes bring.

### Polymorph S894

The structure (P1, 42 atoms) was taken from DFT and relaxed again in the learned potential, since phonons need a structure at rest in the forces that are used. Its volume went from 32.948 to 32.591 Å³ per atom, a change of −1.1%, and the furthest that an atom moved within the cell was 0.190 Å. The conventional cell is then a = 8.718, b = 13.382 and c = 13.801 Å, with α = 66.2°, β = 72.1° and γ = 71.9°.

The force constants come from moving each of the 42 atoms of the primitive cell by ±0.02 Å along three axes, in a supercell of 210 atoms whose shortest repeat is 18.4 Å. On a mesh of 10×6×6 wave vectors, which avoids Γ, the frequencies reach 6.67 THz and average 2.87 THz. As interpolated, the lowest is imaginary, at 0.13i THz, and the 0.01% of the modes that are imaginary or under 0.1 THz are left out of every sum.



The mesh's modes are spread as follows, per atom of the crystal. Each mode is divided among the elements by their shares of its kinetic energy.

| Frequency (THz) | All | Na | Cu | Zn | Ag | I |
| --- | --- | --- | --- | --- | --- | --- |
| 0.00 to 0.22 | 0.0019 | 0.0000 | 0.0002 | 0.0002 | 0.0002 | 0.0013 |
| 0.22 to 0.44 | 0.0130 | 0.0001 | 0.0012 | 0.0011 | 0.0018 | 0.0088 |
| 0.44 to 0.67 | 0.0608 | 0.0012 | 0.0057 | 0.0045 | 0.0093 | 0.0402 |
| 0.67 to 0.89 | 0.1790 | 0.0018 | 0.0163 | 0.0102 | 0.0422 | 0.1085 |
| 0.89 to 1.11 | 0.2545 | 0.0015 | 0.0334 | 0.0112 | 0.0520 | 0.1563 |
| 1.11 to 1.33 | 0.2496 | 0.0014 | 0.0392 | 0.0117 | 0.0495 | 0.1478 |
| 1.33 to 1.56 | 0.1589 | 0.0015 | 0.0195 | 0.0183 | 0.0216 | 0.0979 |
| 1.56 to 1.78 | 0.2181 | 0.0018 | 0.0203 | 0.0406 | 0.0121 | 0.1434 |
| 1.78 to 2.00 | 0.1595 | 0.0017 | 0.0225 | 0.0228 | 0.0051 | 0.1074 |
| 2.00 to 2.22 | 0.0140 | 0.0003 | 0.0019 | 0.0015 | 0.0004 | 0.0099 |
| 2.45 to 2.67 | 0.0554 | 0.0002 | 0.0031 | 0.0015 | 0.0016 | 0.0490 |
| 2.67 to 2.89 | 0.0694 | 0.0009 | 0.0043 | 0.0031 | 0.0051 | 0.0560 |
| 2.89 to 3.11 | 0.1079 | 0.0012 | 0.0100 | 0.0036 | 0.0130 | 0.0801 |
| 3.11 to 3.33 | 0.1552 | 0.0060 | 0.0151 | 0.0032 | 0.0368 | 0.0940 |
| 3.33 to 3.56 | 0.1926 | 0.0059 | 0.0279 | 0.0027 | 0.0455 | 0.1105 |
| 3.56 to 3.78 | 0.2052 | 0.0017 | 0.0397 | 0.0026 | 0.0389 | 0.1223 |
| 3.78 to 4.00 | 0.1553 | 0.0007 | 0.0363 | 0.0015 | 0.0165 | 0.1003 |
| 4.00 to 4.22 | 0.1472 | 0.0017 | 0.0567 | 0.0019 | 0.0040 | 0.0830 |
| 4.22 to 4.45 | 0.1022 | 0.0007 | 0.0447 | 0.0121 | 0.0006 | 0.0442 |
| 4.45 to 4.67 | 0.0476 | 0.0012 | 0.0269 | 0.0007 | 0.0001 | 0.0187 |
| 4.89 to 5.11 | 0.0429 | 0.0030 | 0.0006 | 0.0255 | 0.0001 | 0.0137 |
| 5.11 to 5.33 | 0.1377 | 0.0030 | 0.0010 | 0.0886 | 0.0003 | 0.0449 |
| 5.33 to 5.56 | 0.1038 | 0.0147 | 0.0015 | 0.0569 | 0.0002 | 0.0305 |
| 5.56 to 5.78 | 0.0619 | 0.0143 | 0.0002 | 0.0311 | 0.0001 | 0.0162 |
| 5.78 to 6.00 | 0.0795 | 0.0034 | 0.0003 | 0.0530 | 0.0002 | 0.0227 |
| 6.00 to 6.22 | 0.0028 | 0.0001 | 0.0000 | 0.0019 | 0.0000 | 0.0008 |
| 6.45 to 6.67 | 0.0238 | 0.0013 | 0.0001 | 0.0164 | 0.0000 | 0.0061 |

#### Heat capacity and entropy

With x = hν/kT, a mode adds k·x²eˣ/(eˣ − 1)² to the heat capacity, k[x/(eˣ − 1) − ln(1 − e⁻ˣ)] to the entropy, and hν/2 + kT ln(1 − e⁻ˣ) to the free energy. These are averaged over the mesh, and given per atom. The mean square frequency is 10.81 THz², which corresponds to a Debye temperature of (h/k)·√(5⟨ν²⟩/3) = 204 K.

| T (K) | Free energy (meV) | Energy (meV) | Entropy (k) | Cv (k) | Cv (J/(g K)) |
| --- | --- | --- | --- | --- | --- |
| 0 | 17.79 | 17.79 | 0.0000 | 0.0000 | 0.0000 |
| 30 | 17.15 | 18.98 | 0.7078 | 1.0845 | 0.0864 |
| 40 | 16.39 | 20.07 | 1.0684 | 1.4301 | 0.1140 |
| 50 | 15.31 | 21.43 | 1.4198 | 1.7213 | 0.1372 |
| 75 | 11.37 | 25.73 | 2.2221 | 2.2210 | 0.1770 |
| 100 | 5.83 | 30.84 | 2.9026 | 2.4964 | 0.1990 |
| 125 | −1.06 | 36.40 | 3.4781 | 2.6537 | 0.2115 |
| 150 | −9.10 | 42.23 | 3.9710 | 2.7493 | 0.2191 |
| 200 | −28.02 | 54.33 | 4.7780 | 2.8527 | 0.2274 |
| 250 | −50.04 | 66.74 | 5.4207 | 2.9037 | 0.2314 |
| 300 | −74.57 | 79.32 | 5.9528 | 2.9322 | 0.2337 |
| 350 | −101.22 | 91.99 | 6.4063 | 2.9498 | 0.2351 |
| 400 | −129.70 | 104.73 | 6.8009 | 2.9613 | 0.2360 |
| 450 | −159.77 | 117.51 | 7.1502 | 2.9692 | 0.2366 |
| 500 | −191.26 | 130.31 | 7.4634 | 2.9749 | 0.2371 |
| 600 | −257.98 | 155.98 | 8.0065 | 2.9824 | 0.2377 |
| 700 | −329.01 | 181.70 | 8.4666 | 2.9870 | 0.2381 |
| 800 | −403.73 | 207.46 | 8.8657 | 2.9899 | 0.2383 |
| 900 | −481.67 | 233.23 | 9.2179 | 2.9919 | 0.2385 |
| 1000 | −562.49 | 259.02 | 9.5333 | 2.9934 | 0.2386 |

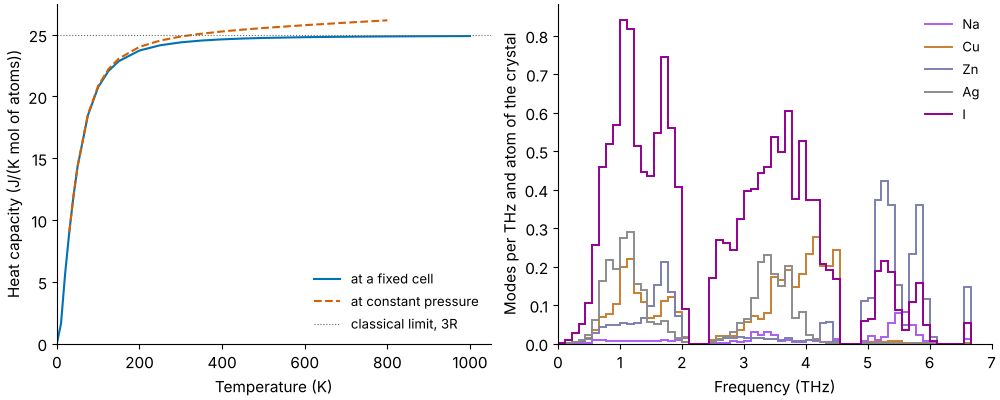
The lattice's heat capacity in S894 (left), and the density of the phonons from which it comes, divided among the elements by their shares of each mode's kinetic energy (right). The curve at constant pressure ends before the strain from warming passes 1.7% in the mean or 3% in one direction.

#### Stiffness

The cell was strained by ±0.6% in each of the six Voigt directions, with shears as engineering strains, and its atoms were relaxed each time. x, y and z are the Cartesian axes in which the conventional cell's unit vectors are a = (1.000, 0.000, 0.000), b = (0.311, 0.950, 0.000), c = (0.307, 0.325, 0.895). Stresses are in GPa, and positive in tension.

| Strain | xx | yy | zz | yz | xz | xy | Energy (meV/atom) | Largest shift (Å) |
| --- | --- | --- | --- | --- | --- | --- | --- | --- |
| +xx | 0.198 | 0.103 | 0.069 | −0.013 | 0.000 | −0.004 | 0.124 | 0.020 |
| −xx | −0.208 | −0.108 | −0.073 | 0.013 | 0.000 | 0.004 | 0.128 | 0.020 |
| +yy | 0.102 | 0.193 | 0.091 | 0.021 | 0.001 | −0.001 | 0.120 | 0.012 |
| −yy | −0.108 | −0.200 | −0.097 | −0.023 | −0.001 | 0.001 | 0.123 | 0.012 |
| +zz | 0.069 | 0.092 | 0.207 | −0.013 | 0.001 | −0.003 | 0.127 | 0.039 |
| −zz | −0.073 | −0.097 | −0.217 | 0.012 | −0.001 | 0.003 | 0.131 | 0.032 |
| +yz | −0.014 | 0.021 | −0.013 | 0.059 | 0.000 | 0.002 | 0.038 | 0.018 |
| −yz | 0.013 | −0.022 | 0.012 | −0.060 | 0.000 | −0.002 | 0.038 | 0.016 |
| +xz | 0.000 | 0.001 | 0.001 | 0.001 | 0.037 | −0.013 | 0.025 | 0.015 |
| −xz | 0.000 | −0.002 | −0.002 | 0.000 | −0.038 | 0.013 | 0.025 | 0.013 |
| +xy | −0.004 | −0.002 | −0.004 | 0.002 | −0.013 | 0.075 | 0.047 | 0.017 |
| −xy | 0.004 | 0.000 | 0.003 | −0.002 | 0.013 | −0.075 | 0.047 | 0.019 |

Each column of the stiffness is the difference between two such stresses over 0.012. So C₁₁ = (0.198 − (−0.208))/0.012 = 33.9 GPa. Making the matrix symmetric and giving it the relaxed structure's symmetry changes no entry by more than 0.1 GPa.

| C (GPa) | xx | yy | zz | yz | xz | xy |
| --- | --- | --- | --- | --- | --- | --- |
| xx | 33.9 | 17.5 | 11.9 | −2.2 | 0.0 | −0.7 |
| yy | 17.5 | 32.7 | 15.7 | 3.6 | 0.2 | −0.2 |
| zz | 11.9 | 15.7 | 35.3 | −2.1 | 0.2 | −0.5 |
| yz | −2.2 | 3.6 | −2.1 | 9.9 | 0.1 | 0.4 |
| xz | 0.0 | 0.2 | 0.2 | 0.1 | 6.3 | −2.1 |
| xy | −0.7 | −0.2 | −0.5 | 0.4 | −2.1 | 12.5 |

Its least eigenvalue is 5.6 GPa, so it resists every strain. Its inverse is the compliance S, and one over the sum of S's upper left nine entries is the static bulk modulus under even pressure, 21.3 GPa.

#### Grüneisen parameters

The force constants were calculated again in each of the twelve strained cells. A mode with eigenvector e and angular frequency ω then has γᵢ = −⟨e|∂D/∂εᵢ|e⟩/(2ω²) = −∂ln ω/∂εᵢ, where D is the dynamical matrix, and its volume parameter is the mean of γ along x, y and z. The optical modes at Γ are these. Modes within 0.005 THz share their mean. No separate long-range electric term is added to the phonons, so the splitting of longitudinal from transverse optical modes is missing at Γ and rough near it.

| Mode | THz | Mostly | γ xx | γ yy | γ zz | γ volume |
| --- | --- | --- | --- | --- | --- | --- |
| 4 | 0.71 | I 58% | −0.46 | −0.19 | 4.04 | 1.13 |
| 5 | 0.73 | I 61% | −0.11 | −0.30 | 0.77 | 0.12 |
| 6 | 0.74 | I 59% | 0.12 | 0.54 | 0.30 | 0.32 |
| 7 | 0.76 | I 63% | −0.20 | 0.43 | 0.63 | 0.28 |
| 8 | 0.77 | I 62% | 0.11 | −1.51 | 1.49 | 0.03 |
| 9 | 0.79 | I 55% | 0.02 | 0.82 | −0.62 | 0.07 |
| 10 | 0.82 | I 52% | −0.16 | 0.08 | −0.53 | −0.20 |
| 11 | 0.83 | I 62% | −0.27 | 0.45 | 0.18 | 0.12 |
| 12 | 0.85 | I 58% | 0.00 | 0.58 | 0.65 | 0.41 |
| 13 | 0.86 | I 64% | 0.62 | 1.42 | 1.07 | 1.04 |
| 14 | 0.95 | I 60% | 0.74 | 0.53 | 0.73 | 0.66 |
| 15 | 0.98 | I 68% | 0.80 | 1.60 | 1.31 | 1.24 |
| 16 | 1.00 | I 60% | 0.56 | 0.55 | 0.49 | 0.53 |
| 17 | 1.01 | I 63% | 0.71 | 1.29 | 0.68 | 0.89 |
| 18 | 1.03 | I 59% | 0.28 | −0.17 | −0.05 | 0.02 |
| 19 | 1.04 | I 63% | 0.51 | 0.00 | 0.82 | 0.44 |
| 20 | 1.06 | I 55% | 0.33 | 0.84 | 0.92 | 0.70 |
| 21 | 1.08 | I 70% | 0.44 | 1.01 | 1.29 | 0.91 |
| 22 | 1.09 | I 58% | 0.80 | 0.91 | 0.57 | 0.76 |
| 23 | 1.12 | I 60% | 0.43 | 0.74 | 0.59 | 0.58 |
| 24 | 1.13 | I 60% | 0.18 | 0.55 | 0.91 | 0.54 |
| 25 | 1.14 | I 55% | 0.31 | 0.43 | 1.04 | 0.60 |
| 26 | 1.16 | I 59% | 0.41 | 0.82 | 0.86 | 0.70 |
| 27 | 1.17 | I 57% | 0.63 | 1.03 | 0.64 | 0.77 |
| 28 | 1.18 | I 52% | 0.02 | 0.31 | 0.67 | 0.33 |
| 29 | 1.19 | I 59% | 0.32 | 0.45 | 0.39 | 0.39 |
| 30 | 1.22 | I 68% | 0.39 | 1.84 | 1.37 | 1.20 |
| 31 | 1.28 | I 57% | 0.57 | 0.82 | 0.79 | 0.73 |
| 32 | 1.30 | I 53% | 0.56 | 0.79 | 0.41 | 0.59 |
| 33 | 1.31 | I 57% | 0.63 | 0.78 | 0.53 | 0.65 |
| 34 | 1.37 | I 55% | 0.88 | 0.27 | 0.71 | 0.62 |
| 35 | 1.42 | I 64% | 0.80 | 0.21 | 1.48 | 0.83 |
| 36 | 1.44 | I 61% | 0.96 | 0.63 | 1.33 | 0.97 |
| 37 | 1.50 | I 65% | 0.68 | 0.98 | 1.29 | 0.98 |
| 38 | 1.51 | I 70% | 1.00 | 0.84 | 0.95 | 0.93 |
| 39 | 1.53 | I 69% | 0.73 | 0.70 | 0.79 | 0.74 |
| 40 | 1.56 | I 71% | 0.31 | 0.85 | 0.59 | 0.58 |
| 41 | 1.58 | I 69% | 0.92 | 0.68 | 1.06 | 0.89 |
| 42 | 1.62 | I 70% | 0.81 | 0.55 | 0.28 | 0.55 |
| 43 | 1.62 | I 73% | 1.12 | 1.03 | 0.91 | 1.02 |
| 44 | 1.64 | I 71% | 1.10 | 0.93 | 1.14 | 1.05 |
| 45 | 1.67 | I 72% | 0.95 | 0.68 | 1.10 | 0.91 |
| 46 | 1.69 | I 66% | 0.48 | 0.35 | 1.23 | 0.69 |
| 47 | 1.72 | I 60% | 0.79 | 0.93 | 1.39 | 1.04 |
| 48 | 1.76 | I 64% | 0.50 | 0.54 | 0.71 | 0.59 |
| 49 | 1.80 | I 64% | 0.54 | 0.63 | 0.60 | 0.59 |
| 50 | 1.81 | I 63% | 0.50 | 0.42 | 1.17 | 0.70 |
| 51 | 1.89 | I 67% | 1.05 | 0.97 | 0.87 | 0.96 |
| 52 | 1.94 | I 68% | 1.07 | 1.23 | 0.80 | 1.03 |
| 53 | 1.96 | I 68% | 1.21 | 1.24 | 0.77 | 1.07 |
| 54 | 2.00 | I 71% | 1.21 | 1.51 | 1.32 | 1.35 |
| 55 | 2.04 | I 71% | 0.94 | 1.97 | 1.66 | 1.52 |
| 56 | 2.48 | I 96% | 2.04 | 1.93 | 1.96 | 1.98 |
| 57 | 2.65 | I 81% | 1.48 | 1.09 | 1.56 | 1.38 |
| 58 | 2.77 | I 78% | 1.47 | 1.20 | 1.04 | 1.23 |
| 59 | 2.81 | I 79% | 1.45 | 1.24 | 1.34 | 1.34 |
| 60 | 2.89 | I 76% | 1.16 | 1.11 | 1.25 | 1.18 |
| 61 | 2.90 | I 78% | 1.33 | 1.15 | 1.61 | 1.36 |
| 62 | 3.01 | I 75% | 1.37 | 1.28 | 1.34 | 1.33 |
| 63 | 3.04 | I 67% | 1.33 | 1.25 | 1.23 | 1.27 |
| 64 | 3.08 | I 67% | 1.14 | 1.31 | 1.90 | 1.45 |
| 65 | 3.09 | I 74% | 1.30 | 1.12 | 1.52 | 1.31 |
| 66 | 3.13 | I 71% | 1.08 | 1.22 | 1.89 | 1.40 |
| 67 | 3.16 | I 57% | 1.58 | 1.53 | 1.87 | 1.66 |
| 68 | 3.24 | I 58% | 1.53 | 1.24 | 1.55 | 1.44 |
| 69 | 3.28 | I 62% | 1.43 | 1.14 | 2.19 | 1.59 |
| 70 | 3.31 | I 63% | 1.31 | 1.44 | 1.92 | 1.56 |
| 71 | 3.34 | I 57% | 1.39 | 1.37 | 1.56 | 1.44 |
| 72 | 3.35 | I 56% | 1.39 | 1.37 | 1.56 | 1.44 |
| 73 | 3.40 | I 55% | 1.50 | 1.57 | 1.54 | 1.54 |
| 74 | 3.40 | I 52% | 1.50 | 1.57 | 1.54 | 1.54 |
| 75 | 3.43 | I 64% | 1.37 | 1.27 | 1.71 | 1.45 |
| 76 | 3.45 | I 58% | 1.33 | 1.18 | 1.71 | 1.41 |
| 77 | 3.46 | I 63% | 1.43 | 1.14 | 1.53 | 1.36 |
| 78 | 3.47 | I 60% | 1.27 | 1.55 | 1.93 | 1.59 |
| 79 | 3.53 | I 61% | 1.50 | 1.22 | 1.40 | 1.37 |
| 80 | 3.57 | I 56% | 1.36 | 0.72 | 1.14 | 1.08 |
| 81 | 3.60 | I 56% | 1.37 | 0.82 | 1.14 | 1.11 |
| 82 | 3.62 | I 59% | 1.35 | 1.17 | 1.03 | 1.18 |
| 83 | 3.63 | I 62% | 1.71 | 1.09 | 1.20 | 1.33 |
| 84 | 3.67 | I 59% | 1.46 | 1.27 | 1.34 | 1.36 |
| 85 | 3.70 | I 60% | 1.49 | 1.13 | 1.65 | 1.42 |
| 86 | 3.72 | I 56% | 1.54 | 0.93 | 1.36 | 1.28 |
| 87 | 3.74 | I 61% | 1.33 | 0.61 | 1.04 | 0.99 |
| 88 | 3.76 | I 55% | 1.34 | 0.78 | 1.44 | 1.19 |
| 89 | 3.79 | I 61% | 1.20 | 1.24 | 1.24 | 1.23 |
| 90 | 3.85 | I 57% | 1.03 | 1.43 | 1.65 | 1.37 |
| 91 | 3.88 | I 64% | 1.08 | 1.36 | 1.21 | 1.22 |
| 92 | 3.89 | I 62% | 0.94 | 1.13 | 1.10 | 1.05 |
| 93 | 3.93 | I 63% | 1.32 | 1.31 | 1.21 | 1.28 |
| 94 | 3.98 | I 73% | 0.99 | 1.21 | 1.09 | 1.10 |
| 95 | 4.01 | Cu 49% | 1.09 | 1.41 | 1.21 | 1.24 |
| 96 | 4.01 | I 72% | 1.09 | 1.41 | 1.21 | 1.24 |
| 97 | 4.07 | I 54% | 1.06 | 1.45 | 1.16 | 1.23 |
| 98 | 4.10 | I 65% | 1.01 | 1.27 | 1.00 | 1.09 |
| 99 | 4.12 | I 58% | 1.03 | 1.39 | 1.23 | 1.22 |
| 100 | 4.15 | I 56% | 0.88 | 1.45 | 1.24 | 1.19 |
| 101 | 4.20 | I 58% | 0.99 | 1.47 | 1.03 | 1.16 |
| 102 | 4.27 | Cu 53% | 1.23 | 1.57 | 1.04 | 1.28 |
| 103 | 4.30 | I 41% | 0.80 | 1.19 | 0.61 | 0.87 |
| 104 | 4.36 | I 45% | 1.27 | 1.47 | 0.81 | 1.18 |
| 105 | 4.42 | Cu 59% | 0.97 | 1.47 | 0.90 | 1.11 |
| 106 | 4.46 | Cu 57% | 1.17 | 1.37 | 1.59 | 1.38 |
| 107 | 4.53 | Cu 57% | 1.14 | 1.40 | 1.68 | 1.41 |
| 108 | 4.97 | Zn 63% | 0.95 | 1.26 | 0.70 | 0.97 |
| 109 | 5.02 | Zn 57% | 0.77 | 0.85 | 0.87 | 0.83 |
| 110 | 5.13 | Zn 66% | 0.77 | 1.10 | 0.66 | 0.84 |
| 111 | 5.17 | Zn 66% | 0.80 | 1.16 | 0.45 | 0.80 |
| 112 | 5.18 | Zn 66% | 0.75 | 1.01 | 0.46 | 0.74 |
| 113 | 5.20 | Zn 66% | 0.76 | 1.03 | 0.46 | 0.75 |
| 114 | 5.24 | Zn 66% | 0.65 | 1.12 | 0.62 | 0.80 |
| 115 | 5.28 | Zn 64% | 0.68 | 1.14 | 0.63 | 0.82 |
| 116 | 5.36 | Zn 55% | 0.72 | 1.23 | 1.00 | 0.98 |
| 117 | 5.40 | Zn 63% | 0.59 | 1.20 | 0.87 | 0.89 |
| 118 | 5.44 | Zn 66% | 0.45 | 1.12 | 0.86 | 0.81 |
| 119 | 5.49 | Na 48% | 1.46 | 1.29 | 1.00 | 1.25 |
| 120 | 5.64 | Na 47% | 1.12 | 0.86 | 1.84 | 1.27 |
| 121 | 5.76 | Zn 62% | 1.12 | 0.83 | 1.09 | 1.01 |
| 122 | 5.78 | Zn 66% | 1.05 | 0.83 | 1.08 | 0.99 |
| 123 | 5.80 | Zn 60% | 1.15 | 0.75 | 1.14 | 1.01 |
| 124 | 5.85 | Zn 69% | 1.14 | 0.75 | 0.92 | 0.94 |
| 125 | 6.04 | Zn 68% | 1.09 | 0.61 | 0.95 | 0.88 |
| 126 | 6.59 | Zn 69% | 0.44 | 0.85 | 1.09 | 0.79 |

Over the whole mesh, with the branches numbered by frequency at each wave vector:

| Branch | Range (THz) | Mean γ | Its standard deviation | Heat capacity at 300 K (k) | Mostly |
| --- | --- | --- | --- | --- | --- |
| 1 | 0.13i to 0.63 | 0.99 | 0.70 | 0.983 | I 67% |
| 2 | 0.12 to 0.67 | 0.88 | 0.37 | 0.999 | I 67% |
| 3 | 0.25 to 0.72 | 1.00 | 0.60 | 0.999 | I 65% |
| 4 | 0.50 to 0.74 | 0.74 | 0.38 | 0.999 | I 63% |
| 5 | 0.61 to 0.76 | 0.60 | 0.36 | 0.999 | I 62% |
| 6 | 0.66 to 0.78 | 0.53 | 0.37 | 0.999 | I 61% |
| 7 | 0.73 to 0.83 | 0.43 | 0.28 | 0.999 | I 60% |
| 8 | 0.75 to 0.87 | 0.46 | 0.26 | 0.999 | I 60% |
| 9 | 0.78 to 0.89 | 0.57 | 0.28 | 0.999 | I 61% |
| 10 | 0.79 to 0.91 | 0.57 | 0.37 | 0.998 | I 60% |
| 11 | 0.82 to 0.93 | 0.66 | 0.37 | 0.998 | I 61% |
| 12 | 0.84 to 0.96 | 0.67 | 0.35 | 0.998 | I 60% |
| 13 | 0.86 to 0.98 | 0.73 | 0.29 | 0.998 | I 61% |
| 14 | 0.90 to 1.02 | 0.70 | 0.29 | 0.998 | I 61% |
| 15 | 0.93 to 1.04 | 0.78 | 0.24 | 0.998 | I 63% |
| 16 | 0.95 to 1.05 | 0.78 | 0.24 | 0.998 | I 62% |
| 17 | 0.98 to 1.07 | 0.81 | 0.23 | 0.998 | I 63% |
| 18 | 1.01 to 1.08 | 0.79 | 0.24 | 0.998 | I 62% |
| 19 | 1.02 to 1.10 | 0.74 | 0.22 | 0.998 | I 61% |
| 20 | 1.04 to 1.13 | 0.72 | 0.24 | 0.998 | I 60% |
| 21 | 1.05 to 1.14 | 0.71 | 0.24 | 0.997 | I 59% |
| 22 | 1.07 to 1.16 | 0.69 | 0.21 | 0.997 | I 59% |
| 23 | 1.09 to 1.17 | 0.77 | 0.23 | 0.997 | I 59% |
| 24 | 1.10 to 1.20 | 0.74 | 0.20 | 0.997 | I 58% |
| 25 | 1.12 to 1.22 | 0.81 | 0.18 | 0.997 | I 59% |
| 26 | 1.13 to 1.24 | 0.83 | 0.19 | 0.997 | I 59% |
| 27 | 1.15 to 1.25 | 0.85 | 0.22 | 0.997 | I 59% |
| 28 | 1.16 to 1.26 | 0.89 | 0.18 | 0.997 | I 58% |
| 29 | 1.17 to 1.28 | 0.92 | 0.24 | 0.997 | I 60% |
| 30 | 1.20 to 1.32 | 0.91 | 0.20 | 0.997 | I 61% |
| 31 | 1.24 to 1.34 | 0.88 | 0.18 | 0.996 | I 60% |
| 32 | 1.27 to 1.39 | 0.81 | 0.22 | 0.996 | I 59% |
| 33 | 1.31 to 1.40 | 0.66 | 0.11 | 0.996 | I 57% |
| 34 | 1.33 to 1.42 | 0.57 | 0.11 | 0.996 | I 56% |
| 35 | 1.36 to 1.46 | 0.65 | 0.11 | 0.996 | I 59% |
| 36 | 1.40 to 1.48 | 0.90 | 0.15 | 0.996 | I 63% |
| 37 | 1.44 to 1.54 | 0.92 | 0.13 | 0.995 | I 66% |
| 38 | 1.46 to 1.57 | 0.96 | 0.14 | 0.995 | I 66% |
| 39 | 1.51 to 1.61 | 0.86 | 0.12 | 0.995 | I 66% |
| 40 | 1.52 to 1.63 | 0.89 | 0.14 | 0.995 | I 66% |
| 41 | 1.55 to 1.65 | 0.86 | 0.13 | 0.994 | I 66% |
| 42 | 1.57 to 1.69 | 0.75 | 0.17 | 0.994 | I 66% |
| 43 | 1.59 to 1.71 | 0.74 | 0.14 | 0.994 | I 66% |
| 44 | 1.64 to 1.72 | 0.73 | 0.11 | 0.994 | I 66% |
| 45 | 1.67 to 1.75 | 0.74 | 0.12 | 0.994 | I 66% |
| 46 | 1.69 to 1.77 | 0.74 | 0.12 | 0.994 | I 66% |
| 47 | 1.71 to 1.79 | 0.79 | 0.13 | 0.993 | I 66% |
| 48 | 1.73 to 1.80 | 0.76 | 0.13 | 0.993 | I 65% |
| 49 | 1.77 to 1.82 | 0.77 | 0.11 | 0.993 | I 66% |
| 50 | 1.80 to 1.86 | 0.79 | 0.12 | 0.993 | I 66% |
| 51 | 1.83 to 1.89 | 0.77 | 0.12 | 0.993 | I 65% |
| 52 | 1.86 to 1.93 | 0.86 | 0.14 | 0.992 | I 67% |
| 53 | 1.89 to 1.98 | 1.05 | 0.14 | 0.992 | I 69% |
| 54 | 1.92 to 2.03 | 1.24 | 0.15 | 0.992 | I 71% |
| 55 | 1.97 to 2.08 | 1.46 | 0.07 | 0.991 | I 71% |
| 56 | 2.48 to 2.59 | 1.70 | 0.14 | 0.986 | I 91% |
| 57 | 2.54 to 2.67 | 1.48 | 0.11 | 0.986 | I 86% |
| 58 | 2.64 to 2.75 | 1.39 | 0.07 | 0.985 | I 85% |
| 59 | 2.67 to 2.88 | 1.32 | 0.06 | 0.984 | I 81% |
| 60 | 2.72 to 2.93 | 1.32 | 0.05 | 0.983 | I 77% |
| 61 | 2.80 to 2.99 | 1.22 | 0.06 | 0.982 | I 76% |
| 62 | 2.89 to 3.03 | 1.24 | 0.06 | 0.981 | I 74% |
| 63 | 2.94 to 3.09 | 1.27 | 0.07 | 0.981 | I 75% |
| 64 | 2.98 to 3.12 | 1.30 | 0.08 | 0.980 | I 74% |
| 65 | 3.01 to 3.15 | 1.35 | 0.09 | 0.980 | I 73% |
| 66 | 3.08 to 3.18 | 1.43 | 0.10 | 0.979 | I 67% |
| 67 | 3.16 to 3.22 | 1.52 | 0.12 | 0.979 | I 61% |
| 68 | 3.19 to 3.25 | 1.56 | 0.16 | 0.978 | I 61% |
| 69 | 3.23 to 3.29 | 1.57 | 0.12 | 0.978 | I 60% |
| 70 | 3.25 to 3.32 | 1.60 | 0.14 | 0.977 | I 58% |
| 71 | 3.29 to 3.35 | 1.59 | 0.10 | 0.977 | I 57% |
| 72 | 3.31 to 3.38 | 1.59 | 0.12 | 0.977 | I 57% |
| 73 | 3.33 to 3.40 | 1.60 | 0.14 | 0.976 | I 56% |
| 74 | 3.36 to 3.42 | 1.52 | 0.09 | 0.976 | I 56% |
| 75 | 3.41 to 3.45 | 1.48 | 0.15 | 0.975 | I 57% |
| 76 | 3.43 to 3.48 | 1.40 | 0.18 | 0.975 | I 56% |
| 77 | 3.46 to 3.51 | 1.28 | 0.16 | 0.975 | I 59% |
| 78 | 3.47 to 3.53 | 1.28 | 0.12 | 0.974 | I 58% |
| 79 | 3.51 to 3.56 | 1.19 | 0.11 | 0.974 | I 59% |
| 80 | 3.53 to 3.58 | 1.16 | 0.08 | 0.973 | I 59% |
| 81 | 3.57 to 3.61 | 1.13 | 0.08 | 0.973 | I 58% |
| 82 | 3.60 to 3.64 | 1.13 | 0.10 | 0.973 | I 61% |
| 83 | 3.63 to 3.67 | 1.23 | 0.09 | 0.972 | I 61% |
| 84 | 3.65 to 3.69 | 1.23 | 0.09 | 0.972 | I 60% |
| 85 | 3.68 to 3.71 | 1.24 | 0.10 | 0.971 | I 58% |
| 86 | 3.70 to 3.73 | 1.21 | 0.11 | 0.971 | I 60% |
| 87 | 3.72 to 3.76 | 1.25 | 0.10 | 0.971 | I 60% |
| 88 | 3.74 to 3.77 | 1.25 | 0.06 | 0.970 | I 59% |
| 89 | 3.78 to 3.83 | 1.21 | 0.05 | 0.970 | I 66% |
| 90 | 3.82 to 3.87 | 1.27 | 0.06 | 0.969 | I 60% |
| 91 | 3.86 to 3.90 | 1.20 | 0.06 | 0.968 | I 63% |
| 92 | 3.88 to 3.92 | 1.24 | 0.05 | 0.968 | I 63% |
| 93 | 3.92 to 3.95 | 1.28 | 0.06 | 0.968 | I 65% |
| 94 | 3.95 to 4.00 | 1.17 | 0.06 | 0.967 | I 69% |
| 95 | 3.99 to 4.01 | 1.18 | 0.05 | 0.967 | I 66% |
| 96 | 4.01 to 4.08 | 1.21 | 0.04 | 0.966 | I 57% |
| 97 | 4.05 to 4.12 | 1.23 | 0.04 | 0.965 | I 53% |
| 98 | 4.07 to 4.13 | 1.17 | 0.04 | 0.965 | I 58% |
| 99 | 4.11 to 4.15 | 1.18 | 0.04 | 0.964 | I 59% |
| 100 | 4.14 to 4.20 | 1.25 | 0.04 | 0.964 | I 52% |
| 101 | 4.20 to 4.24 | 1.24 | 0.03 | 0.963 | I 53% |
| 102 | 4.28 to 4.32 | 1.24 | 0.06 | 0.962 | Cu 48% |
| 103 | 4.30 to 4.34 | 1.10 | 0.14 | 0.961 | I 44% |
| 104 | 4.34 to 4.38 | 0.96 | 0.13 | 0.960 | I 44% |
| 105 | 4.42 to 4.43 | 1.12 | 0.01 | 0.959 | Cu 59% |
| 106 | 4.46 to 4.49 | 1.36 | 0.01 | 0.958 | Cu 56% |
| 107 | 4.51 to 4.53 | 1.41 | 0.01 | 0.958 | Cu 57% |
| 108 | 4.97 to 5.01 | 0.85 | 0.06 | 0.949 | Zn 62% |
| 109 | 5.02 to 5.14 | 0.94 | 0.05 | 0.947 | Zn 57% |
| 110 | 5.14 to 5.22 | 0.85 | 0.03 | 0.945 | Zn 65% |
| 111 | 5.17 to 5.24 | 0.80 | 0.02 | 0.944 | Zn 65% |
| 112 | 5.18 to 5.27 | 0.77 | 0.03 | 0.944 | Zn 65% |
| 113 | 5.20 to 5.30 | 0.78 | 0.04 | 0.943 | Zn 64% |
| 114 | 5.24 to 5.34 | 0.81 | 0.03 | 0.942 | Zn 64% |
| 115 | 5.28 to 5.37 | 0.80 | 0.03 | 0.942 | Zn 64% |
| 116 | 5.34 to 5.40 | 0.88 | 0.08 | 0.941 | Zn 59% |
| 117 | 5.38 to 5.44 | 0.89 | 0.08 | 0.940 | Zn 60% |
| 118 | 5.41 to 5.50 | 0.95 | 0.10 | 0.939 | Zn 56% |
| 119 | 5.47 to 5.58 | 1.08 | 0.09 | 0.938 | Zn 40% |
| 120 | 5.62 to 5.71 | 1.30 | 0.03 | 0.934 | Na 52% |
| 121 | 5.67 to 5.80 | 0.99 | 0.03 | 0.933 | Zn 66% |
| 122 | 5.72 to 5.82 | 0.99 | 0.02 | 0.932 | Zn 66% |
| 123 | 5.76 to 5.87 | 0.96 | 0.04 | 0.931 | Zn 66% |
| 124 | 5.80 to 5.92 | 0.92 | 0.02 | 0.930 | Zn 67% |
| 125 | 5.84 to 6.04 | 0.90 | 0.02 | 0.928 | Zn 68% |
| 126 | 6.59 to 6.67 | 0.79 | 0.00 | 0.911 | Zn 69% |

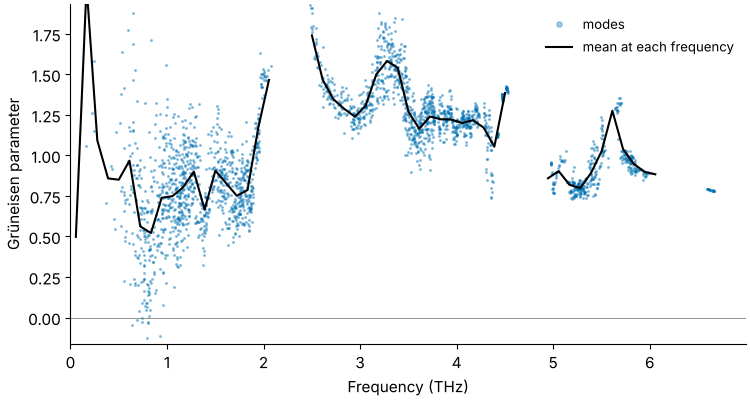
The volume Grüneisen parameters of 2,500 modes of S894 picked at random from the mesh, of which 4 lie outside the plot. A positive one softens as the crystal swells. Modes with a negative one hold 0.2% of the heat capacity at 300 K.

#### Expansion to first order

Warming at a fixed cell builds up a thermal pressure, positive in compression, whose slope with temperature is Σ c·γᵢ/V over the modes, where c is a mode's heat capacity. Letting the cell yield turns that into α = S·Σ c·γ/V. At 300 K, Cv = 2.9322 k per atom and V = 32.591 Å³ per atom, so Cv/V = 1.2422 MPa/K.

| Direction | γ, weighted by heat capacity | Thermal pressure's slope (MPa/K) | α (10⁻⁶/K) |
| --- | --- | --- | --- |
| xx | 1.000 | 1.242 | 23.79 |
| yy | 0.955 | 1.186 | 7.88 |
| zz | 1.106 | 1.373 | 28.41 |
| yz | 0.073 | 0.091 | 17.59 |
| xz | 0.025 | 0.032 | 3.62 |
| xy | −0.031 | −0.039 | −0.45 |

The first three add up to a volume coefficient of 60.1×10⁻⁶/K, and the shears are engineering strains. The tensor's principal values are 4.6, 23.5, 32.0×10⁻⁶/K. Zero-point motion alone swells the static cell by 0.45% in volume. The heat capacity at constant pressure adds T·V·α·C·α, which is 0.0564 k per atom at 300 K.

| T (K) | γ = αBV/Cv | α along a (10⁻⁶/K) | along b | along c | α volume | Volume over the static one (%) | Cp (J/(K mol of atoms)) |
| --- | --- | --- | --- | --- | --- | --- | --- |
| 30 | 0.875 | 9.49 | −0.63 | 13.87 | 18.92 | 0.472 | 9.022 |
| 40 | 0.929 | 12.44 | 0.72 | 17.74 | 26.49 | 0.494 | 11.904 |
| 50 | 0.964 | 14.86 | 2.12 | 20.83 | 33.07 | 0.524 | 14.337 |
| 75 | 1.002 | 18.75 | 4.91 | 25.70 | 44.36 | 0.622 | 18.532 |
| 100 | 1.015 | 20.76 | 6.57 | 28.18 | 50.51 | 0.742 | 20.868 |
| 125 | 1.021 | 21.88 | 7.54 | 29.55 | 53.99 | 0.873 | 22.223 |
| 150 | 1.024 | 22.54 | 8.14 | 30.36 | 56.09 | 1.011 | 23.065 |
| 200 | 1.026 | 23.25 | 8.79 | 31.22 | 58.36 | 1.297 | 24.014 |
| 250 | 1.028 | 23.60 | 9.11 | 31.64 | 59.47 | 1.592 | 24.525 |
| 300 | 1.028 | 23.79 | 9.29 | 31.87 | 60.09 | 1.891 | 24.849 |
| 350 | 1.029 | 23.91 | 9.40 | 32.02 | 60.47 | 2.193 | 25.080 |
| 400 | 1.029 | 23.99 | 9.48 | 32.11 | 60.72 | 2.496 | 25.259 |
| 450 | 1.029 | 24.04 | 9.53 | 32.17 | 60.90 | 2.800 | 25.409 |
| 500 | 1.029 | 24.08 | 9.56 | 32.22 | 61.02 | 3.105 | 25.540 |
| 600 | 1.029 | 24.13 | 9.61 | 32.28 | 61.18 | 3.716 | 25.768 |
| 700 | 1.029 | 24.16 | 9.64 | 32.32 | 61.28 | 4.328 | 25.972 |
| 800 | 1.029 | 24.18 | 9.66 | 32.34 | 61.35 | 4.941 | 26.161 |

Under 30 K the mesh is too coarse for the few modes that count. By 900 K the strain from warming has passed 1.7% in the mean or 3% in one direction, and a theory of first order gives no value.

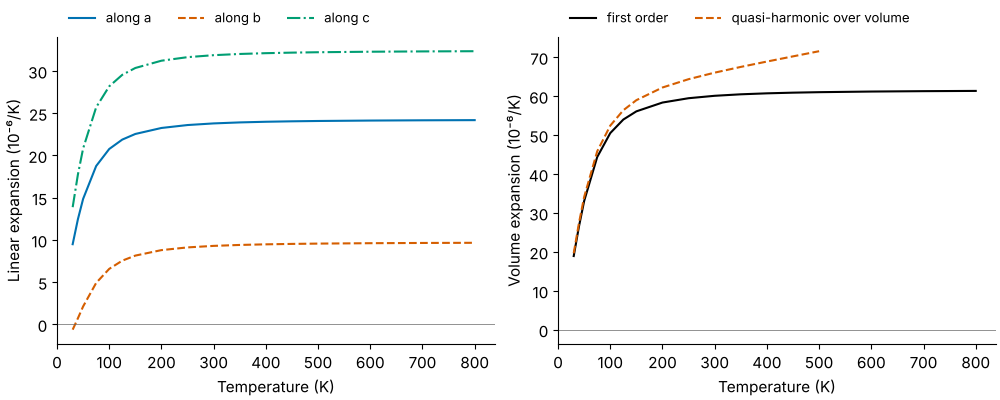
The coefficients of thermal expansion of S894, along the conventional cell's axes to first order (left) and of its volume (right). The first-order curves end before the strain from warming passes 1.7% in the mean or 3% in one direction. The quasi-harmonic curve ends where its least free energy leaves the volumes in the fit, or at 1,000 K.

#### The quasi-harmonic approximation over volume

At each of these volumes the cell's shape and the atoms were relaxed in the static potential, and the phonons were calculated again. Energies are in meV per atom, the static one being measured from the static minimum.

| Change (%) | Volume (Å³/atom) | Static energy | Static pressure (GPa) | Lowest mode (THz) | Mean (THz) | Phonons' free energy at 0 K | 300 K | 600 K | 900 K | In the fit |
| --- | --- | --- | --- | --- | --- | --- | --- | --- | --- | --- |
| −3.5 | 31.450 | 2.90 | 0.851 | 0.12i | 2.984 | 18.51 | −71.66 | −252.26 | −473.13 | yes |
| −2.0 | 31.939 | 0.91 | 0.459 | 0.13i | 2.932 | 18.19 | −72.92 | −254.74 | −476.82 | yes |
| −1.0 | 32.265 | 0.22 | 0.221 | 0.13i | 2.900 | 17.99 | −73.75 | −256.37 | −479.26 | yes |
| 0.0 | 32.591 | 0.00 | 0.000 | 0.13i | 2.868 | 17.79 | −74.57 | −257.98 | −481.67 | yes |
| 1.0 | 32.917 | 0.21 | −0.204 | 0.13i | 2.837 | 17.60 | −75.39 | −259.58 | −484.07 | yes |
| 2.0 | 33.243 | 0.82 | −0.394 | 0.13i | 2.808 | 17.42 | −76.18 | −261.14 | −486.40 | yes |
| 3.5 | 33.732 | 2.42 | −0.651 | 0.14i | 2.765 | 17.15 | −77.39 | −263.51 | −489.93 | yes |
| 5.0 | 34.221 | 0.97 | −0.812 | 0.14i | 2.761 | 17.13 | −77.25 | −263.23 | −489.51 | no |
| 7.0 | 34.872 | 4.88 | −1.099 | 0.14i | 2.709 | 16.81 | −78.63 | −265.94 | −493.56 | no |
| 9.5 | 35.687 | 11.25 | −1.397 | 0.14i | 2.650 | 16.44 | −80.23 | −269.09 | −498.26 | no |

Modes that are imaginary or under 0.1 THz are left out of the sums, and take their entropy with them. So the fit uses the longest run of volumes round the static one in which a real lowest mode keeps a third of its frequency, the share that is left out changes by under 0.05%, the cell relaxed, and the results lie on smooth curves.

The static energy is fitted by a third-order Birch–Murnaghan curve, which gives the calculated pressures within 0.01 GPa, and the phonons' free energy by a parabola, which misses it at 300 K by at most 0.010 meV per atom. Their sum F is least at the equilibrium volume. There B = V·∂²F/∂V², α = (∂s/∂V)/B with s the entropy, and Cp = Cv + T·V·B·α².

| T (K) | Volume (Å³/atom) | B (GPa) | α volume (10⁻⁶/K) | The same to first order | Cp (J/(K mol of atoms)) |
| --- | --- | --- | --- | --- | --- |
| 0 | 32.7375 | 20.9 | 0.0 | 0.0 | 0.000 |
| 50 | 32.7632 | 20.8 | 34.1 | 33.1 | 14.401 |
| 75 | 32.7968 | 20.6 | 45.8 | 44.4 | 18.594 |
| 100 | 32.8373 | 20.4 | 52.4 | 50.5 | 20.923 |
| 125 | 32.8818 | 20.3 | 56.4 | 54.0 | 22.272 |
| 150 | 32.9297 | 20.1 | 59.0 | 56.1 | 23.109 |
| 200 | 33.0295 | 19.7 | 62.2 | 58.4 | 24.055 |
| 250 | 33.1345 | 19.4 | 64.4 | 59.5 | 24.569 |
| 300 | 33.2429 | 19.0 | 66.0 | 60.1 | 24.900 |
| 350 | 33.3541 | 18.6 | 67.5 | 60.5 | 25.142 |
| 400 | 33.4681 | 18.3 | 68.9 | 60.7 | 25.336 |
| 450 | 33.5845 | 17.9 | 70.2 | 60.9 | 25.505 |
| 500 | 33.7037 | 17.5 | 71.5 | 61.0 | 25.658 |

By 600 K the least free energy has left the volumes in the fit, and no value is given.

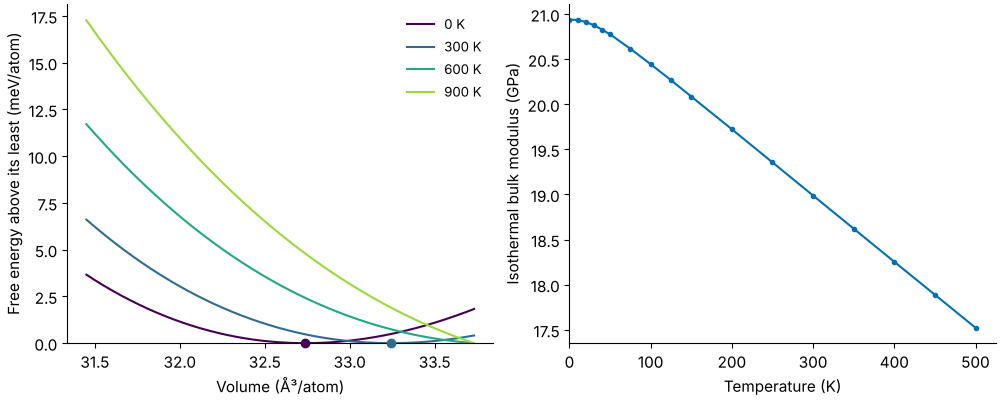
The fitted quasi-harmonic free energy of S894 against volume, each curve measured from its own lowest value, with a dot on each minimum that lies inside the range (left). The bulk modulus is the curvature at the minimum (right).

#### Error bars

The first-order calculation was repeated with a supercell of 84 atoms, a mesh of 8×4×4 and strains of ±1.0%. Its lowest mode is 0.07i THz. At 300 K the two runs give the following.

| Run | α along a (10⁻⁶/K) | along b | along c | α volume | γ = αBV/Cv | Static B (GPa) | Cp (J/(K mol of atoms)) | Entropy (J/(K mol of atoms)) |
| --- | --- | --- | --- | --- | --- | --- | --- | --- |
| Main | 23.79 | 9.29 | 31.87 | 60.09 | 1.03 | 21.25 | 24.85 | 49.49 |
| Repeated | 23.68 | 9.73 | 31.64 | 60.48 | 1.04 | 21.26 | 24.85 | 49.50 |

The fit over volume was repeated without an outer volume.

| Fit | B (GPa) | α volume (10⁻⁶/K) |
| --- | --- | --- |
| All volumes | 18.99 | 66.04 |
| Without the smallest | 18.95 | 66.20 |
| Without the largest | 19.13 | 65.14 |

| Value | Source | Arithmetic | Change |
| --- | --- | --- | --- |
| Volume expansion, first order (10⁻⁶/K) | supercell, mesh and strain | 60.48 − 60.09 | 0.39 |
| Volume expansion, first order (10⁻⁶/K) | the two theories | 66.04 − 60.09 | 5.95 |
| Volume expansion, quasi-harmonic over volume (10⁻⁶/K) | the two theories | 60.09 − 66.04 | −5.95 |
| Volume expansion, quasi-harmonic over volume (10⁻⁶/K) | the fit's range | 65.14 − 66.04 | −0.90 |
| Grüneisen parameter, αBV/Cv | supercell, mesh and strain | 1.04 − 1.03 | 0.01 |
| Grüneisen parameter, αBV/Cv | the two theories | 5.95 × 0.0171, which is BV/Cv in 10⁶ K | 0.10 |
| Cp (J/(K mol of atoms)) | supercell, mesh and strain | 24.85 − 24.85 | 0.00 |
| Cp (J/(K mol of atoms)) | the expansion's bar | 2 × 5.96/60.09 × 0.47, which is Cp − Cv | 0.09 |
| Vibrational entropy (J/(K mol of atoms)) | supercell, mesh and strain | 49.50 − 49.49 | 0.01 |
| Static bulk modulus (GPa) | supercell, mesh and strain | 21.26 − 21.25 | 0.01 |
| Bulk modulus, quasi-harmonic over volume (GPa) | the fit's range | 19.13 − 18.99 | 0.14 |

A value's bar is the root of the sum of the squares of its changes, and at least one in the last place that is printed.

### The polymorph's values

| At 300 K | Value | Error bar | The bar covers |
| --- | --- | --- | --- |
| Volume expansion, first order (10⁻⁶/K) | 60.1 | ±6.0 | supercell, mesh and strain; the two theories |
| Volume expansion, quasi-harmonic over volume (10⁻⁶/K) | 66.0 | ±6.0 | the two theories; the fit's range |
| Grüneisen parameter, αBV/Cv | 1.03 | ±0.10 | supercell, mesh and strain; the two theories |
| Cp (J/(K mol of atoms)) | 24.85 | ±0.09 | supercell, mesh and strain; the expansion's bar |
| Vibrational entropy (J/(K mol of atoms)) | 49.49 | ±0.01 | supercell, mesh and strain |
| Static bulk modulus (GPa) | 21.3 | ±0.1 | supercell, mesh and strain |
| Bulk modulus, quasi-harmonic over volume (GPa) | 19.0 | ±0.1 | the fit's range |
| Cp (J/(g K)) | 0.238 | ±0.001 | supercell, mesh and strain; the expansion's bar |
| Debye temperature of the hot limit, from the mean square frequency (K) | 204 | not calculated | nothing |

The linear expansion of S894 at 300 K, to first order and in 10⁻⁶/K, is:

| Run | Along a | Along b | Along c | Least principal value | Middle | Greatest |
| --- | --- | --- | --- | --- | --- | --- |
| Main | 23.8 | 9.3 | 31.9 | 4.6 | 23.5 | 32.0 |
| Repeated with other settings | 23.7 | 9.7 | 31.6 | 5.2 | 23.5 | 31.8 |

As a test, six supercells were drawn from the harmonic phonons' own distribution of displacements, with zero-point motion. This is the rms force that the harmonic constants miss in them, as a share of the whole, at the first of 100, 300 and 600 K where it passes 40%. A large share need not shift an element's mean frequency much.

| T (K) | All atoms of S894 | Na | Cu | Zn | Ag | I |
| --- | --- | --- | --- | --- | --- | --- |
| 300 | 37% | 49% | 50% | 31% | 47% | 34% |
| 600 | 49% | 63% | 61% | 44% | 58% | 46% |

No bar covers anharmonicity beyond the quasi-harmonic level or the functional's error. With the force constants interpolated between the supercell's own wave vectors, S894 has imaginary modes down to 0.14i THz, which are left out of any sum that meets them. At q = (−1/24, 1/12, 1/12) in the conventional cell's reciprocal axes, interpolation gives 0.14i THz, and a supercell that holds that wave vector gives 0.12 THz. So that mode is an artefact of the interpolation. In S894 49% of the rms force at 600 K isn't harmonic, so its values at that temperature and above are rough. For Cu in S894 50% of the rms force isn't harmonic at 300 K, so that element's motion is rough from there. No separate long-range electric term is added to the phonons, so the splitting of longitudinal from transverse optical modes is missing at Γ and rough near it. Values above room temperature assume that the phase survives.

## Thermal conductivity of the lattice of polymorph S894

The phonons here are calculated in the learned interatomic potential that was used for the structure search.

Phonons carry heat in two ways. Each mode travels as a particle until it is scattered, which gives κ = Σ c·v·v·τ/V from its heat capacity c, group velocity v and lifetime τ. Where branches lie closer together than their widths, heat also passes between them like a wave. That second part, the coherence, comes from the terms of the Green–Kubo formula that join two different branches at one wave vector, each weighted by a Lorentzian of their difference in frequency with the sum of their widths. It is negligible in simple crystals, but its share grows with temperature, and it can dominate in large or soft cells. Both need the modes' widths, and so the cubic part of the energy.

### Polymorph S894

The structure (42 atoms in the primitive cell) is at rest in the potential, and its harmonic constants come from a supercell of 210 atoms.

#### How anharmonic it is

Six supercells were drawn at each temperature from the harmonic phonons' own distribution of displacements, with zero-point motion and without modes under 0.3 THz. The measure is the rms of the force that the harmonic constants miss, over the rms of the whole force. Perturbation theory is taken here to be rough where that passes 0.4.

| T (K) | All atoms | Na | Cu | Zn | Ag | I |
| --- | --- | --- | --- | --- | --- | --- |
| 100 | 0.230 | 0.258 | 0.306 | 0.211 | 0.329 | 0.206 |
| 300 | 0.371 | 0.495 | 0.504 | 0.314 | 0.465 | 0.337 |
| 600 | 0.494 | 0.630 | 0.606 | 0.439 | 0.576 | 0.463 |

#### Third-order force constants

Each atom of the primitive cell was moved by ±0.03 Å along each axis, together with each atom within 7.05 Å of it, in a supercell of 168 atoms. That took 62,208 supercells. From the force F on a third atom, Φ = −[F(+,+) − F(+,−) − F(−,+) + F(−,−)]/(4h²), where h is the step. The constants were kept for the 34,110 ordered sets of three atoms, the first in the primitive cell, that all lie within that range of one another. They should not depend on the order of the three, and averaging over the orders changed them by 0.63%. They should also sum to zero over any one atom, since moving the whole crystal costs nothing. The cut-off breaks that rule slightly, and restoring it changed them by 0.59%.

#### Widths

A mode decays into two others, or merges with one, at a rate given by the golden rule, and its width is that rate over 2π. The sum runs over a mesh of 112 wave vectors, of which 58 are distinct, with tetrahedra for the conservation of energy. Natural isotopes add a width that doesn't depend on temperature. Widths here are full widths in THz, and a lifetime is τ = 1/(2π × width). These are the optical modes at Γ. The rule fails for a mode that is wider than its frequency, and overstates the isotopes' width in a flat branch. No separate long-range electric term is added to the phonons, so the splitting of longitudinal from transverse optical modes is missing at Γ and rough near it.

| Mode | THz | Width at 100 K | 300 K | 600 K | From isotopes | Lifetime at 300 K (ps) |
| --- | --- | --- | --- | --- | --- | --- |
| 4 | 0.71 | 0.0165 | 0.0530 | 0.1067 | 0.0000 | 3.00 |
| 5 | 0.73 | 0.0058 | 0.0198 | 0.0401 | 0.0000 | 8.05 |
| 6 | 0.74 | 0.0050 | 0.0167 | 0.0337 | 0.0000 | 9.54 |
| 7 | 0.76 | 0.0075 | 0.0252 | 0.0511 | 0.0000 | 6.30 |
| 8 | 0.77 | 0.0061 | 0.0198 | 0.0400 | 0.0000 | 8.02 |
| 9 | 0.79 | 0.0049 | 0.0166 | 0.0337 | 0.0000 | 9.57 |
| 10 | 0.82 | 0.0047 | 0.0159 | 0.0321 | 0.0000 | 10.0 |
| 11 | 0.83 | 0.0058 | 0.0188 | 0.0380 | 0.0000 | 8.45 |
| 12 | 0.85 | 0.0059 | 0.0194 | 0.0391 | 0.0000 | 8.21 |
| 13 | 0.86 | 0.0052 | 0.0170 | 0.0343 | 0.0000 | 9.35 |
| 14 | 0.95 | 0.0073 | 0.0239 | 0.0483 | 0.0000 | 6.65 |
| 15 | 0.98 | 0.0123 | 0.0397 | 0.0800 | 0.0000 | 4.01 |
| 16 | 1.00 | 0.0045 | 0.0150 | 0.0303 | 0.0000 | 10.6 |
| 17 | 1.01 | 0.0054 | 0.0181 | 0.0366 | 0.0000 | 8.78 |
| 18 | 1.03 | 0.0040 | 0.0131 | 0.0264 | 0.0001 | 12.1 |
| 19 | 1.04 | 0.0059 | 0.0195 | 0.0393 | 0.0001 | 8.15 |
| 20 | 1.06 | 0.0083 | 0.0274 | 0.0553 | 0.0001 | 5.80 |
| 21 | 1.08 | 0.0058 | 0.0189 | 0.0381 | 0.0001 | 8.40 |
| 22 | 1.09 | 0.0087 | 0.0291 | 0.0588 | 0.0001 | 5.46 |
| 23 | 1.12 | 0.0050 | 0.0167 | 0.0338 | 0.0001 | 9.49 |
| 24 | 1.13 | 0.0041 | 0.0135 | 0.0273 | 0.0001 | 11.7 |
| 25 | 1.14 | 0.0059 | 0.0200 | 0.0406 | 0.0001 | 7.90 |
| 26 | 1.16 | 0.0062 | 0.0207 | 0.0419 | 0.0001 | 7.64 |
| 27 | 1.17 | 0.0073 | 0.0251 | 0.0508 | 0.0001 | 6.33 |
| 28 | 1.18 | 0.0039 | 0.0131 | 0.0265 | 0.0001 | 12.0 |
| 29 | 1.19 | 0.0064 | 0.0218 | 0.0441 | 0.0001 | 7.28 |
| 30 | 1.22 | 0.0056 | 0.0183 | 0.0369 | 0.0001 | 8.68 |
| 31 | 1.28 | 0.0079 | 0.0251 | 0.0505 | 0.0000 | 6.33 |
| 32 | 1.30 | 0.0055 | 0.0178 | 0.0360 | 0.0001 | 8.89 |
| 33 | 1.31 | 0.0064 | 0.0207 | 0.0417 | 0.0001 | 7.67 |
| 34 | 1.37 | 0.0096 | 0.0307 | 0.0619 | 0.0001 | 5.16 |
| 35 | 1.42 | 0.0108 | 0.0349 | 0.0704 | 0.0001 | 4.55 |
| 36 | 1.44 | 0.0120 | 0.0392 | 0.0791 | 0.0001 | 4.05 |
| 37 | 1.50 | 0.0203 | 0.0646 | 0.1300 | 0.0001 | 2.46 |
| 38 | 1.51 | 0.0113 | 0.0357 | 0.0719 | 0.0002 | 4.43 |
| 39 | 1.53 | 0.0087 | 0.0280 | 0.0565 | 0.0002 | 5.64 |
| 40 | 1.56 | 0.0116 | 0.0376 | 0.0757 | 0.0002 | 4.22 |
| 41 | 1.58 | 0.0109 | 0.0350 | 0.0704 | 0.0002 | 4.53 |
| 42 | 1.62 | 0.0113 | 0.0362 | 0.0728 | 0.0002 | 4.38 |
| 43 | 1.62 | 0.0128 | 0.0418 | 0.0844 | 0.0002 | 3.79 |
| 44 | 1.64 | 0.0126 | 0.0409 | 0.0824 | 0.0001 | 3.88 |
| 45 | 1.67 | 0.0149 | 0.0474 | 0.0954 | 0.0002 | 3.34 |
| 46 | 1.69 | 0.0141 | 0.0448 | 0.0901 | 0.0003 | 3.53 |
| 47 | 1.72 | 0.0247 | 0.0779 | 0.1567 | 0.0003 | 2.04 |
| 48 | 1.76 | 0.0177 | 0.0556 | 0.1117 | 0.0003 | 2.84 |
| 49 | 1.80 | 0.0182 | 0.0576 | 0.1159 | 0.0003 | 2.75 |
| 50 | 1.81 | 0.0192 | 0.0611 | 0.1229 | 0.0002 | 2.60 |
| 51 | 1.89 | 0.0225 | 0.0725 | 0.1461 | 0.0002 | 2.19 |
| 52 | 1.94 | 0.0272 | 0.0864 | 0.1739 | 0.0002 | 1.84 |
| 53 | 1.96 | 0.0237 | 0.0747 | 0.1501 | 0.0002 | 2.12 |
| 54 | 2.00 | 0.0276 | 0.0877 | 0.1764 | 0.0002 | 1.81 |
| 55 | 2.04 | 0.0487 | 0.1530 | 0.3075 | 0.0001 | 1.04 |
| 56 | 2.48 | 0.0665 | 0.2043 | 0.4097 | 0.0000 | 0.779 |
| 57 | 2.65 | 0.0689 | 0.2145 | 0.4307 | 0.0000 | 0.742 |
| 58 | 2.77 | 0.0513 | 0.1600 | 0.3214 | 0.0000 | 0.994 |
| 59 | 2.81 | 0.0592 | 0.1833 | 0.3677 | 0.0000 | 0.868 |
| 60 | 2.89 | 0.0573 | 0.1769 | 0.3549 | 0.0001 | 0.899 |
| 61 | 2.90 | 0.0576 | 0.1787 | 0.3587 | 0.0001 | 0.890 |
| 62 | 3.01 | 0.0614 | 0.1904 | 0.3820 | 0.0003 | 0.835 |
| 63 | 3.04 | 0.0927 | 0.2886 | 0.5793 | 0.0004 | 0.551 |
| 64 | 3.08 | 0.0637 | 0.1972 | 0.3957 | 0.0002 | 0.806 |
| 65 | 3.09 | 0.0433 | 0.1329 | 0.2663 | 0.0001 | 1.20 |
| 66 | 3.13 | 0.0442 | 0.1370 | 0.2749 | 0.0002 | 1.16 |
| 67 | 3.16 | 0.0846 | 0.2600 | 0.5215 | 0.0002 | 0.612 |
| 68 | 3.24 | 0.0496 | 0.1522 | 0.3051 | 0.0008 | 1.04 |
| 69 | 3.28 | 0.0559 | 0.1705 | 0.3416 | 0.0002 | 0.932 |
| 70 | 3.31 | 0.0622 | 0.1902 | 0.3813 | 0.0003 | 0.836 |
| 71 | 3.34 | 0.0396 | 0.1205 | 0.2413 | 0.0004 | 1.32 |
| 72 | 3.35 | 0.0422 | 0.1299 | 0.2605 | 0.0009 | 1.22 |
| 73 | 3.40 | 0.0346 | 0.1048 | 0.2098 | 0.0006 | 1.51 |
| 74 | 3.40 | 0.0399 | 0.1213 | 0.2431 | 0.0010 | 1.30 |
| 75 | 3.43 | 0.0485 | 0.1488 | 0.2984 | 0.0006 | 1.07 |
| 76 | 3.45 | 0.0617 | 0.1878 | 0.3761 | 0.0013 | 0.842 |
| 77 | 3.46 | 0.0268 | 0.0813 | 0.1629 | 0.0003 | 1.95 |
| 78 | 3.47 | 0.0804 | 0.2485 | 0.4986 | 0.0005 | 0.639 |
| 79 | 3.53 | 0.0456 | 0.1385 | 0.2775 | 0.0009 | 1.14 |
| 80 | 3.57 | 0.0533 | 0.1604 | 0.3210 | 0.0009 | 0.987 |
| 81 | 3.60 | 0.0403 | 0.1200 | 0.2399 | 0.0019 | 1.31 |
| 82 | 3.62 | 0.0345 | 0.1036 | 0.2072 | 0.0046 | 1.47 |
| 83 | 3.63 | 0.0285 | 0.0846 | 0.1690 | 0.0002 | 1.88 |
| 84 | 3.67 | 0.0380 | 0.1126 | 0.2249 | 0.0013 | 1.40 |
| 85 | 3.70 | 0.0427 | 0.1267 | 0.2531 | 0.0004 | 1.25 |
| 86 | 3.72 | 0.0414 | 0.1225 | 0.2447 | 0.0037 | 1.26 |
| 87 | 3.74 | 0.0319 | 0.0938 | 0.1871 | 0.0032 | 1.64 |
| 88 | 3.76 | 0.0477 | 0.1433 | 0.2868 | 0.0083 | 1.05 |
| 89 | 3.79 | 0.0467 | 0.1375 | 0.2744 | 0.0006 | 1.15 |
| 90 | 3.85 | 0.0466 | 0.1359 | 0.2711 | 0.0053 | 1.13 |
| 91 | 3.88 | 0.0568 | 0.1666 | 0.3325 | 0.0041 | 0.933 |
| 92 | 3.89 | 0.0936 | 0.2727 | 0.5439 | 0.0047 | 0.574 |
| 93 | 3.93 | 0.0477 | 0.1389 | 0.2770 | 0.0041 | 1.11 |
| 94 | 3.98 | 0.0388 | 0.1139 | 0.2273 | 0.0005 | 1.39 |
| 95 | 4.01 | 0.0378 | 0.1097 | 0.2187 | 0.0035 | 1.41 |
| 96 | 4.01 | 0.0358 | 0.1051 | 0.2098 | 0.0000 | 1.51 |
| 97 | 4.07 | 0.0875 | 0.2540 | 0.5065 | 0.0042 | 0.616 |
| 98 | 4.10 | 0.0751 | 0.2203 | 0.4398 | 0.0035 | 0.711 |
| 99 | 4.12 | 0.0491 | 0.1430 | 0.2851 | 0.0084 | 1.05 |
| 100 | 4.15 | 0.0712 | 0.2076 | 0.4141 | 0.0027 | 0.757 |
| 101 | 4.20 | 0.0533 | 0.1550 | 0.3090 | 0.0076 | 0.979 |
| 102 | 4.27 | 0.0770 | 0.2215 | 0.4413 | 0.0000 | 0.718 |
| 103 | 4.30 | 0.0671 | 0.1982 | 0.3960 | 0.0243 | 0.715 |
| 104 | 4.36 | 0.0818 | 0.2377 | 0.4739 | 0.0713 | 0.515 |
| 105 | 4.42 | 0.0853 | 0.2430 | 0.4835 | the rule fails | none |
| 106 | 4.46 | 0.1230 | 0.3530 | 0.7030 | 0.0000 | 0.451 |
| 107 | 4.53 | 0.1253 | 0.3578 | 0.7121 | 0.0403 | 0.400 |
| 108 | 4.97 | 0.0446 | 0.1339 | 0.2680 | 0.0000 | 1.19 |
| 109 | 5.02 | 0.1059 | 0.3202 | 0.6413 | 0.0123 | 0.479 |
| 110 | 5.13 | 0.0308 | 0.0909 | 0.1815 | 0.0012 | 1.73 |
| 111 | 5.17 | 0.0270 | 0.0794 | 0.1586 | 0.0331 | 1.41 |
| 112 | 5.18 | 0.0257 | 0.0742 | 0.1478 | 0.0308 | 1.52 |
| 113 | 5.20 | 0.0246 | 0.0712 | 0.1418 | 0.0739 | 1.10 |
| 114 | 5.24 | 0.0199 | 0.0569 | 0.1133 | 0.0190 | 2.10 |
| 115 | 5.28 | 0.0210 | 0.0599 | 0.1191 | 0.0537 | 1.40 |
| 116 | 5.36 | 0.0443 | 0.1227 | 0.2433 | 0.0687 | 0.832 |
| 117 | 5.40 | 0.0243 | 0.0677 | 0.1344 | 0.1518 | 0.725 |
| 118 | 5.44 | 0.0147 | 0.0406 | 0.0806 | 0.0821 | 1.30 |
| 119 | 5.49 | 0.0788 | 0.2181 | 0.4327 | 0.0021 | 0.723 |
| 120 | 5.64 | 0.0350 | 0.0986 | 0.1960 | 0.0051 | 1.53 |
| 121 | 5.76 | 0.0198 | 0.0550 | 0.1092 | 0.0409 | 1.66 |
| 122 | 5.78 | 0.0349 | 0.0975 | 0.1936 | 0.0588 | 1.02 |
| 123 | 5.80 | 0.0218 | 0.0609 | 0.1208 | 0.1028 | 0.972 |
| 124 | 5.85 | 0.0257 | 0.0720 | 0.1430 | 0.0678 | 1.14 |
| 125 | 6.04 | 0.0519 | 0.1444 | 0.2865 | 0.0000 | 1.10 |
| 126 | 6.59 | 0.1152 | 0.3087 | 0.6100 | 0.0982 | 0.391 |

Over the whole mesh at 300 K, with the branches numbered by frequency and the means weighted by heat capacity:

| Branch | Mean THz | Heat capacity (kJ/(m³ K)) | Mean speed (km/s) | Mean width (THz) | Particle conductivity (mW/(m K)) |
| --- | --- | --- | --- | --- | --- |
| 1 | 0.46 | 10.0 | 0.983 | 0.0126 | 90.7 |
| 2 | 0.53 | 10.0 | 0.799 | 0.0160 | 61.6 |
| 3 | 0.62 | 10.0 | 0.604 | 0.0208 | 40.5 |
| 4 | 0.68 | 10.1 | 0.471 | 0.0207 | 11.3 |
| 5 | 0.71 | 10.1 | 0.337 | 0.0214 | 5.2 |
| 6 | 0.75 | 10.1 | 0.332 | 0.0199 | 4.1 |
| 7 | 0.77 | 10.1 | 0.253 | 0.0202 | 2.4 |
| 8 | 0.80 | 10.1 | 0.301 | 0.0194 | 4.0 |
| 9 | 0.83 | 10.1 | 0.273 | 0.0195 | 3.0 |
| 10 | 0.86 | 10.1 | 0.357 | 0.0187 | 5.2 |
| 11 | 0.88 | 10.1 | 0.275 | 0.0203 | 2.8 |
| 12 | 0.91 | 10.1 | 0.265 | 0.0190 | 3.2 |
| 13 | 0.94 | 10.1 | 0.217 | 0.0187 | 2.4 |
| 14 | 0.96 | 10.1 | 0.265 | 0.0186 | 2.7 |
| 15 | 0.99 | 10.1 | 0.237 | 0.0187 | 2.3 |
| 16 | 1.01 | 10.1 | 0.234 | 0.0179 | 2.3 |
| 17 | 1.03 | 10.1 | 0.186 | 0.0191 | 1.3 |
| 18 | 1.05 | 10.1 | 0.185 | 0.0182 | 1.3 |
| 19 | 1.07 | 10.1 | 0.159 | 0.0194 | 0.9 |
| 20 | 1.08 | 10.1 | 0.156 | 0.0195 | 0.9 |
| 21 | 1.10 | 10.1 | 0.167 | 0.0195 | 1.1 |
| 22 | 1.12 | 10.1 | 0.166 | 0.0193 | 1.0 |
| 23 | 1.13 | 10.1 | 0.180 | 0.0196 | 1.1 |
| 24 | 1.15 | 10.1 | 0.182 | 0.0186 | 1.2 |
| 25 | 1.16 | 10.1 | 0.180 | 0.0185 | 1.2 |
| 26 | 1.18 | 10.1 | 0.190 | 0.0188 | 1.3 |
| 27 | 1.20 | 10.1 | 0.193 | 0.0196 | 1.2 |
| 28 | 1.21 | 10.1 | 0.175 | 0.0203 | 1.0 |
| 29 | 1.23 | 10.1 | 0.193 | 0.0217 | 1.2 |
| 30 | 1.26 | 10.1 | 0.223 | 0.0248 | 1.4 |
| 31 | 1.29 | 10.1 | 0.198 | 0.0263 | 1.2 |
| 32 | 1.32 | 10.0 | 0.207 | 0.0287 | 1.1 |
| 33 | 1.36 | 10.0 | 0.171 | 0.0282 | 0.7 |
| 34 | 1.38 | 10.0 | 0.172 | 0.0272 | 0.8 |
| 35 | 1.41 | 10.0 | 0.176 | 0.0313 | 0.6 |
| 36 | 1.45 | 10.0 | 0.171 | 0.0397 | 0.5 |
| 37 | 1.49 | 10.0 | 0.215 | 0.0456 | 0.6 |
| 38 | 1.52 | 10.0 | 0.191 | 0.0446 | 0.6 |
| 39 | 1.56 | 10.0 | 0.212 | 0.0417 | 0.7 |
| 40 | 1.59 | 10.0 | 0.227 | 0.0444 | 0.8 |
| 41 | 1.61 | 10.0 | 0.194 | 0.0472 | 0.6 |
| 42 | 1.64 | 10.0 | 0.200 | 0.0470 | 0.6 |
| 43 | 1.67 | 10.0 | 0.217 | 0.0485 | 0.7 |
| 44 | 1.69 | 10.0 | 0.176 | 0.0467 | 0.5 |
| 45 | 1.71 | 10.0 | 0.169 | 0.0491 | 0.4 |
| 46 | 1.73 | 10.0 | 0.174 | 0.0498 | 0.4 |
| 47 | 1.75 | 10.0 | 0.143 | 0.0539 | 0.3 |
| 48 | 1.77 | 10.0 | 0.148 | 0.0522 | 0.3 |
| 49 | 1.80 | 10.0 | 0.143 | 0.0560 | 0.2 |
| 50 | 1.83 | 10.0 | 0.149 | 0.0607 | 0.2 |
| 51 | 1.86 | 10.0 | 0.153 | 0.0626 | 0.2 |
| 52 | 1.89 | 10.0 | 0.137 | 0.0692 | 0.2 |
| 53 | 1.93 | 10.0 | 0.179 | 0.0774 | 0.3 |
| 54 | 1.96 | 10.0 | 0.167 | 0.0927 | 0.2 |
| 55 | 2.01 | 10.0 | 0.187 | 0.1320 | 0.2 |
| 56 | 2.53 | 9.9 | 0.209 | 0.1754 | 0.2 |
| 57 | 2.61 | 9.9 | 0.290 | 0.1718 | 0.3 |
| 58 | 2.69 | 9.9 | 0.293 | 0.1699 | 0.3 |
| 59 | 2.77 | 9.9 | 0.359 | 0.1866 | 0.5 |
| 60 | 2.83 | 9.9 | 0.357 | 0.1866 | 0.4 |
| 61 | 2.89 | 9.9 | 0.340 | 0.1799 | 0.4 |
| 62 | 2.97 | 9.9 | 0.238 | 0.1982 | 0.2 |
| 63 | 3.02 | 9.9 | 0.238 | 0.1845 | 0.2 |
| 64 | 3.06 | 9.9 | 0.240 | 0.1680 | 0.2 |
| 65 | 3.09 | 9.9 | 0.265 | 0.1674 | 0.3 |
| 66 | 3.14 | 9.9 | 0.203 | 0.1667 | 0.2 |
| 67 | 3.18 | 9.9 | 0.122 | 0.1948 | 0.1 |
| 68 | 3.21 | 9.9 | 0.137 | 0.1796 | 0.1 |
| 69 | 3.25 | 9.9 | 0.137 | 0.1562 | 0.1 |
| 70 | 3.28 | 9.9 | 0.153 | 0.1355 | 0.1 |
| 71 | 3.31 | 9.9 | 0.119 | 0.1260 | 0.1 |
| 72 | 3.34 | 9.8 | 0.155 | 0.1403 | 0.1 |
| 73 | 3.37 | 9.8 | 0.136 | 0.1718 | 0.1 |
| 74 | 3.40 | 9.8 | 0.140 | 0.1601 | 0.1 |
| 75 | 3.43 | 9.8 | 0.107 | 0.1625 | 0.1 |
| 76 | 3.46 | 9.8 | 0.100 | 0.1860 | 0.0 |
| 77 | 3.48 | 9.8 | 0.112 | 0.1583 | 0.1 |
| 78 | 3.51 | 9.8 | 0.109 | 0.1400 | 0.1 |
| 79 | 3.53 | 9.8 | 0.100 | 0.1380 | 0.0 |
| 80 | 3.56 | 9.8 | 0.097 | 0.1276 | 0.0 |
| 81 | 3.59 | 9.8 | 0.088 | 0.1328 | 0.0 |
| 82 | 3.62 | 9.8 | 0.071 | 0.1193 | 0.0 |
| 83 | 3.65 | 9.8 | 0.092 | 0.1181 | 0.0 |
| 84 | 3.67 | 9.8 | 0.082 | 0.1234 | 0.0 |
| 85 | 3.69 | 9.8 | 0.078 | 0.1332 | 0.0 |
| 86 | 3.71 | 9.8 | 0.058 | 0.1308 | 0.0 |
| 87 | 3.74 | 9.8 | 0.077 | 0.1440 | 0.0 |
| 88 | 3.76 | 9.8 | 0.063 | 0.1527 | 0.0 |
| 89 | 3.81 | 9.8 | 0.071 | 0.1487 | 0.0 |
| 90 | 3.85 | 9.8 | 0.095 | 0.1834 | 0.0 |
| 91 | 3.88 | 9.8 | 0.079 | 0.1584 | 0.0 |
| 92 | 3.90 | 9.8 | 0.078 | 0.1808 | 0.0 |
| 93 | 3.94 | 9.8 | 0.051 | 0.1529 | 0.0 |
| 94 | 3.97 | 9.8 | 0.080 | 0.1365 | 0.0 |
| 95 | 4.00 | 9.7 | 0.046 | 0.1414 | 0.0 |
| 96 | 4.04 | 9.7 | 0.104 | 0.1537 | 0.0 |
| 97 | 4.09 | 9.7 | 0.106 | 0.2836 | 0.0 |
| 98 | 4.11 | 9.7 | 0.104 | 0.2370 | 0.0 |
| 99 | 4.13 | 9.7 | 0.074 | 0.2121 | 0.0 |
| 100 | 4.18 | 9.7 | 0.089 | 0.1991 | 0.0 |
| 101 | 4.22 | 9.7 | 0.066 | 0.1801 | 0.0 |
| 102 | 4.29 | 9.7 | 0.066 | 0.2482 | 0.0 |
| 103 | 4.32 | 9.7 | 0.068 | 0.2619 | 0.0 |
| 104 | 4.36 | 9.7 | 0.058 | 0.2947 | 0.0 |
| 105 | 4.42 | 9.7 | 0.013 | the rule fails | 0.0 |
| 106 | 4.47 | 9.7 | 0.041 | 0.4119 | 0.0 |
| 107 | 4.52 | 9.7 | 0.042 | 0.4109 | 0.0 |
| 108 | 4.99 | 9.6 | 0.068 | 0.3608 | 0.0 |
| 109 | 5.07 | 9.6 | 0.193 | 0.2994 | 0.1 |
| 110 | 5.18 | 9.5 | 0.133 | 0.1686 | 0.1 |
| 111 | 5.20 | 9.5 | 0.119 | 0.1408 | 0.1 |
| 112 | 5.23 | 9.5 | 0.141 | 0.1277 | 0.1 |
| 113 | 5.25 | 9.5 | 0.162 | 0.1240 | 0.1 |
| 114 | 5.29 | 9.5 | 0.172 | 0.1085 | 0.2 |
| 115 | 5.32 | 9.5 | 0.155 | 0.1077 | 0.2 |
| 116 | 5.37 | 9.5 | 0.132 | 0.1306 | 0.1 |
| 117 | 5.41 | 9.5 | 0.104 | 0.1559 | 0.1 |
| 118 | 5.45 | 9.5 | 0.154 | 0.1378 | 0.1 |
| 119 | 5.51 | 9.5 | 0.170 | 0.1608 | 0.1 |
| 120 | 5.66 | 9.4 | 0.150 | 0.1152 | 0.1 |
| 121 | 5.73 | 9.4 | 0.187 | 0.1072 | 0.2 |
| 122 | 5.77 | 9.4 | 0.191 | 0.1322 | 0.2 |
| 123 | 5.81 | 9.4 | 0.196 | 0.1379 | 0.2 |
| 124 | 5.85 | 9.4 | 0.224 | 0.1311 | 0.3 |
| 125 | 5.93 | 9.4 | 0.333 | 0.1318 | 0.5 |
| 126 | 6.63 | 9.2 | 0.127 | 0.5225 | 0.0 |

The heat capacity comes to 1.24 MJ/(m³ K), and the last column to 0.280 W/(m K). The mean mode moves at 0.18 km/s and has a width of 0.12 THz, against a mean spacing between branches of 6.67/126 = 0.053 THz. Weighted by the particle conductivity, the median speed is 1.28 km/s, the median lifetime 18 ps and the median mean free path 23 nm.

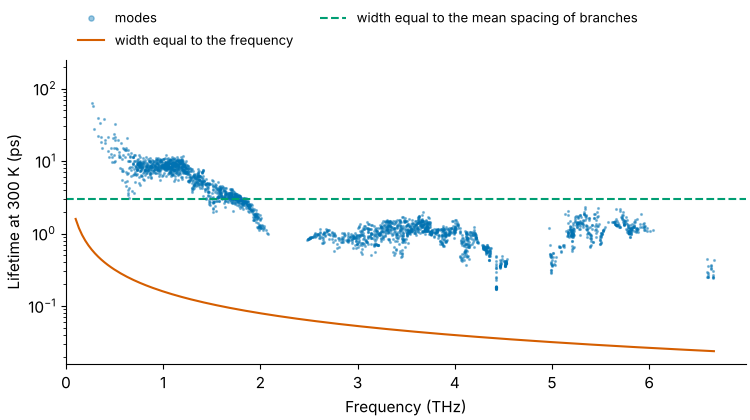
The lifetimes at 300 K of 2,500 modes of S894, picked at random from the mesh's distinct wave vectors. Modes below the dashed line overlap their neighbours, as do some above it where branches crowd. Below the solid line a mode would hardly oscillate, and none of those drawn lies there. The short lifetimes in flat branches from 4.4 THz up are probably artefacts of the rule for isotopes, which fails there.

#### The conductivity

Conductivities are in W/(m K). x, y and z are the Cartesian axes in which the conventional cell's unit vectors are a = (1.000, 0.000, 0.000), b = (0.311, 0.950, 0.000), c = (0.307, 0.325, 0.895).

| T (K) | xx | yy | zz | yz | xz | xy | Mean as particles | Mean between branches | Mean in total | Width ÷ frequency, capped at 100%, mean by heat capacity |
| --- | --- | --- | --- | --- | --- | --- | --- | --- | --- | --- |
| 50 | 2.408 | 2.731 | 1.377 | 0.162 | −0.014 | 0.210 | 2.134 | 0.038 | 2.172 | 0.5% |
| 100 | 1.076 | 1.206 | 0.647 | 0.072 | −0.005 | 0.086 | 0.897 | 0.080 | 0.976 | 1.1% |
| 150 | 0.736 | 0.821 | 0.464 | 0.047 | −0.004 | 0.053 | 0.574 | 0.100 | 0.674 | 1.7% |
| 200 | 0.580 | 0.646 | 0.382 | 0.036 | −0.004 | 0.038 | 0.424 | 0.112 | 0.536 | 2.3% |
| 300 | 0.433 | 0.481 | 0.304 | 0.024 | −0.003 | 0.023 | 0.280 | 0.126 | 0.406 | 3.4% |
| 400 | 0.362 | 0.401 | 0.267 | 0.018 | −0.002 | 0.016 | 0.209 | 0.134 | 0.343 | 4.6% |
| 500 | 0.320 | 0.355 | 0.246 | 0.015 | −0.002 | 0.012 | 0.167 | 0.140 | 0.307 | 5.7% |
| 600 | 0.293 | 0.324 | 0.233 | 0.013 | −0.002 | 0.009 | 0.139 | 0.144 | 0.283 | 6.9% |
| 750 | 0.267 | 0.295 | 0.220 | 0.010 | −0.001 | 0.006 | 0.112 | 0.149 | 0.261 | 8.6% |
| 900 | 0.250 | 0.276 | 0.212 | 0.009 | −0.001 | 0.005 | 0.093 | 0.153 | 0.246 | 10.3% |

At 300 K the principal values are 0.301, 0.424 and 0.493, and the terms between branches give 31% of the mean. From 300 to 600 K the mean goes as T to the power −0.52, where particles with a classical heat capacity would give −1. The value at 50 K hangs on few modes, and is the least sure.

With the heat capacity C, the mean conductivity gives the diffusivity κ/C, which sets how fast a change of temperature spreads, and the effusivity √(κC), which sets how much heat a surface takes up.

| T (K) | κ (W/(m K)) | C (MJ/(m³ K)) | Diffusivity (mm²/s) | Effusivity (W √s/(m² K)) |
| --- | --- | --- | --- | --- |
| 100 | 0.976 | 1.06 | 0.923 | 1020 |
| 300 | 0.406 | 1.24 | 0.327 | 710 |
| 600 | 0.283 | 1.26 | 0.224 | 600 |

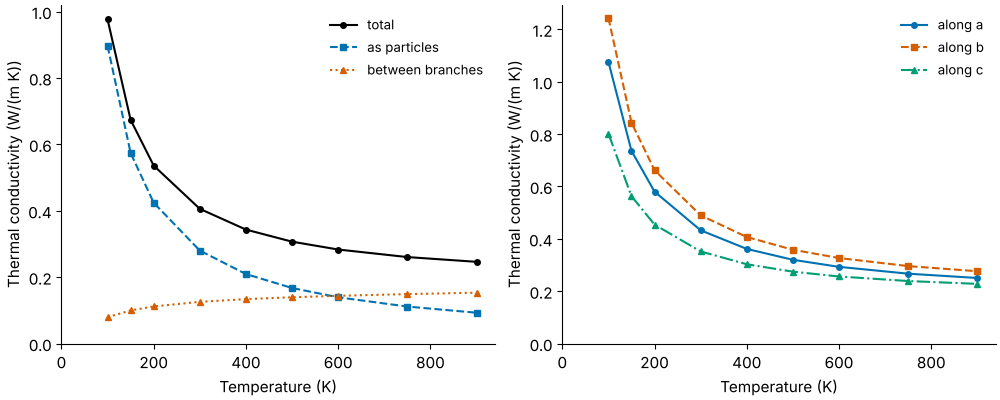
The lattice's thermal conductivity of S894, from the first run (on a mesh, with Lorentzian lines), as the mean over directions with its two parts (left), and in total along the conventional cell's axes (right).

#### Which phonons carry it

| Frequency (THz) | Particle conductivity at 300 K (mW/(m K)) |
| --- | --- |
| 0.00 to 0.33 | 64.8 |
| 0.33 to 0.67 | 136.3 |
| 0.67 to 1.00 | 40.0 |
| 1.00 to 1.33 | 20.6 |
| 1.33 to 1.67 | 7.3 |
| 1.67 to 2.00 | 3.5 |
| 2.00 to 2.33 | 0.1 |
| 2.33 to 2.67 | 0.5 |
| 2.67 to 3.00 | 1.8 |
| 3.00 to 3.33 | 1.3 |
| 3.33 to 3.67 | 0.7 |
| 3.67 to 4.00 | 0.3 |
| 4.00 to 4.33 | 0.2 |
| 4.33 to 4.67 | 0.0 |
| 4.67 to 5.00 | 0.0 |
| 5.00 to 5.33 | 0.7 |
| 5.33 to 5.67 | 0.6 |
| 5.67 to 6.00 | 1.4 |
| 6.00 to 6.33 | 0.0 |
| 6.33 to 6.67 | 0.0 |

| Mean free path up to (nm) | Share of the particle conductivity |
| --- | --- |
| 0.12 | 0.2% |
| 0.24 | 0.9% |
| 0.48 | 2.7% |
| 0.96 | 5.1% |
| 1.9 | 10.5% |
| 3.9 | 20.2% |
| 7.7 | 28.3% |
| 15 | 40.9% |
| 31 | 58.5% |
| 62 | 81.0% |

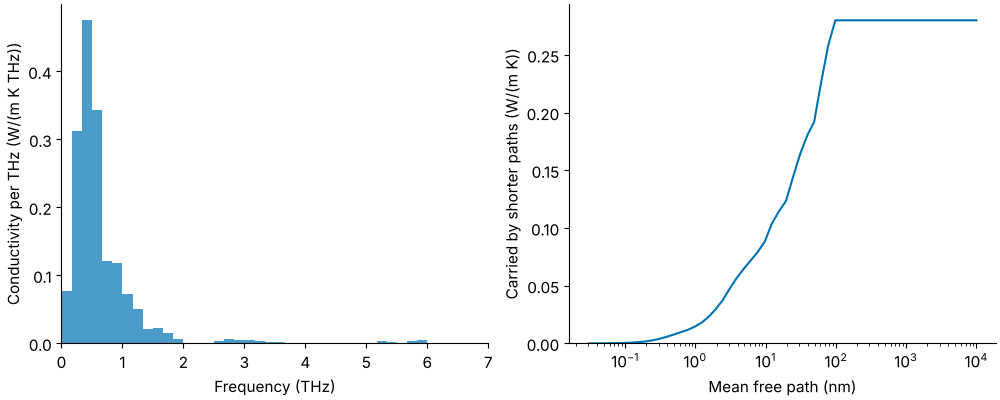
Which phonons of S894 carry the particle part of the conductivity at 300 K, by frequency (left) and accumulated over mean free path (right). Half of it comes from under 0.5 THz, and half from paths shorter than 23 nm.

Walls a distance L apart add a rate of about v/L to each mode. This is the mean conductivity with them, taking the terms between branches as unchanged, beside that of an isotopically pure crystal.

| T (K) | Large crystal | L = 10 nm | L = 30 nm | L = 100 nm | L = 1,000 nm | No isotopes |
| --- | --- | --- | --- | --- | --- | --- |
| 100 | 0.976 | 0.279 | 0.419 | 0.610 | 0.897 | 0.983 |
| 300 | 0.406 | 0.238 | 0.292 | 0.348 | 0.397 | 0.408 |
| 600 | 0.283 | 0.217 | 0.244 | 0.266 | 0.281 | 0.284 |

#### Convergence

At 300 K, as means over directions in W/(m K):

| Run | Wave vectors | Range of the constants (Å) | As particles | Between branches | Total |
| --- | --- | --- | --- | --- | --- |
| Main | 112 | 7.05 | 0.280 | 0.126 | 0.406 |
| Coarser mesh | 45 | 7.05 | 0.239 | 0.128 | 0.367 |
| Coarser mesh and shorter range | 45 | 5.78 | 0.210 | 0.130 | 0.340 |

The runs' differences give an error bar on the mean at 300 K. Where the finer mesh gives more, what a mesh misses is taken to go as its spacing.

| Source | Arithmetic | Change (W/(m K)) |
| --- | --- | --- |
| Mesh, carried on to an endless one | (0.406 − 0.367)/(∛(112/45) − 1) | 0.110 |
| Range of the constants | 0.340 − 0.367 | −0.027 |

The root of the sum of their squares is 0.113 W/(m K).

A finite mesh misses the longest sound waves, and relaxation times treat collisions that keep the crystal momentum as if they resisted the flow. Both tend to make the value too low, and leaving out four-phonon scattering and defects makes it too high.

### The polymorph's values

At 300 K the mean is 0.41 ± 0.11 W/(m K). That bar is the mean's alone, and covers the mesh and the range of the third-order constants, but those constants weren't tested against DFT for S894. It doesn't cover the harmonic supercell's size, four-phonon scattering, the shift of frequencies with temperature or defects, which may matter more.

At 300 K S894 conducts 0.433, 0.490 and 0.352 W/(m K) along its conventional axes a, b and c. Half of its particle part comes from mean free paths under 23 nm, and grains of 30 nm would bring the mean down to 0.292 W/(m K).

With the force constants interpolated between the supercell's own wave vectors, S894 has imaginary modes down to 0.14i THz, which are left out of any sum that meets them. At q = (−1/24, 1/12, 1/12) in the conventional cell's reciprocal axes, interpolation gives 0.14i THz, and a supercell that holds that wave vector gives 0.12 THz. So that mode is an artefact of the interpolation. In S894 49% of the rms force at 600 K isn't harmonic, so its values at that temperature and above are rough. For Cu in S894 50% of the rms force isn't harmonic at 300 K, so that element's motion is rough from there. No separate long-range electric term is added to the phonons, so the splitting of longitudinal from transverse optical modes is missing at Γ and rough near it. The values are for a perfect crystal, and assume that the phase survives at each temperature.

The mesh misses the longest sound waves, which its part of the bar doesn't cover. In other structures that left the conductivity too low as a rule, most of all when cold. The Lorentzian lines also overstate the terms between branches, by up to 2% of the mean at 300 K in a rough test with damped oscillators, and by more when hot.



## Powder patterns and thermal motion of polymorph S894

DFT here is VASP in r²SCAN+rVV10.

The phonons here are calculated in the learned interatomic potential that was used for the structure search.

A powder pattern is how a laboratory would recognise the phase. The lines' places follow from the cell by Bragg's law, λ = 2d sin θ, and their strengths from the structure factor F = Σ f·exp(−2π² g·U·g)·exp(2πi g·r), summed over the atoms. Here g is the reciprocal vector of length 1/d, r an atom's place, U its tensor of mean square displacements, and f its scattering strength. For X-rays f starts at the atomic number and falls with sin θ/λ, and for neutrons it's a fixed length, which doesn't grow with the atomic number. Both come from standard tables for neutral, natural atoms. The wavelength is set to λ = 1.5406 Å (copper Kα₁) throughout.

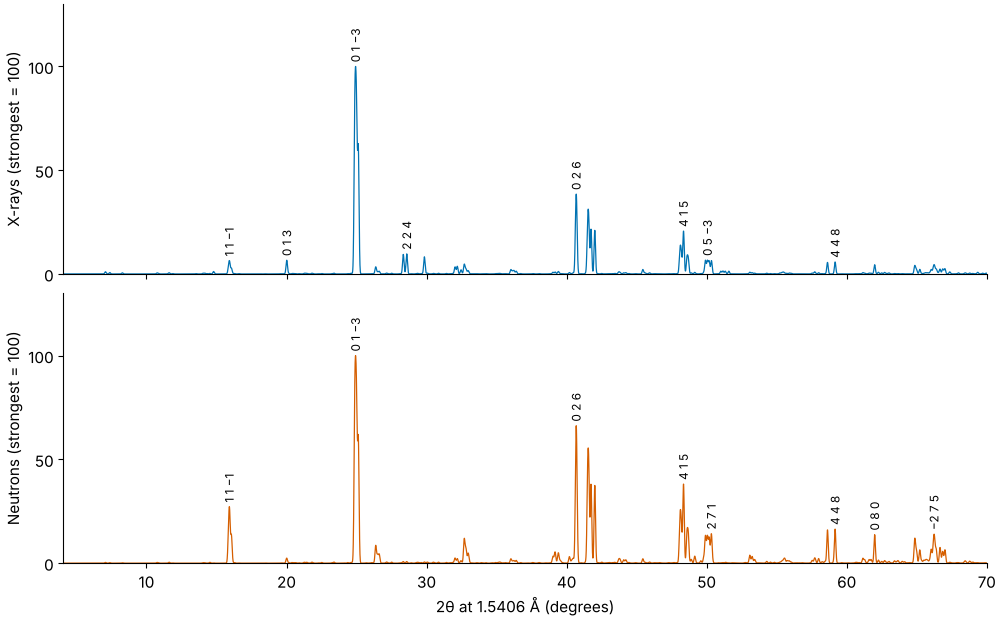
The calculated powder pattern of S894, for X-rays (top) and neutrons (bottom). Lines are given a full width of 0.12°, and some strong peaks are labelled, in the conventional cell of S894, by the reflection that adds the most at their top.

### Polymorph S894

DFT's static cell, in P1, has a = 8.792, b = 13.401 and c = 13.850 Å, with α = 66.0°, β = 72.0° and γ = 71.6°. The thermal strain comes from the learned potential's phonons in twelve strained cells. To first order it is the elastic compliance times Σ E·γ/V, where E is a mode's energy with its zero-point part, γ its Grüneisen tensor and V the volume. At 300 K that gives 0.74%, 0.30% and 0.99% along a, b and c. The cell then has a = 8.857, b = 13.442 and c = 13.987 Å, with α = 65.9°, β = 72.0° and γ = 71.5°, which is 1.9% larger in volume. The fractional coordinates are left as DFT's.

#### Thermal motion

An atom of mass m has U = Σ E·e·e*/(m·ω²), averaged over the mesh's wave vectors and summed over the branches, where E is a mode's energy with its zero-point part and e the atom's part of its eigenvector. These come from the learned potential's harmonic phonons, on a mesh of 10×6×6. A finite mesh misses a little of the longest waves' motion. At 300 K the distinct sites have the following, in Å², with B = 8π²U for the mean.

| Element and Wyckoff letter | x | y | z | Least U | Middle | Greatest | Mean U | B |
| --- | --- | --- | --- | --- | --- | --- | --- | --- |
| Na a | 0.4106 | 0.0411 | 0.0032 | 0.0299 | 0.0355 | 0.1110 | 0.0588 | 4.64 |
| Cu a | 0.5083 | 0.1874 | 0.7652 | 0.0284 | 0.0389 | 0.0501 | 0.0391 | 3.09 |
| Cu a | 0.1797 | 0.6892 | 0.9439 | 0.0346 | 0.0377 | 0.0416 | 0.0380 | 3.00 |
| Cu a | 0.1774 | 0.1845 | 0.4435 | 0.0360 | 0.0376 | 0.0389 | 0.0375 | 2.96 |
| Cu a | 0.8385 | 0.6846 | 0.6119 | 0.0364 | 0.0369 | 0.0381 | 0.0371 | 2.93 |
| Cu a | 0.8290 | 0.1909 | 0.1099 | 0.0357 | 0.0370 | 0.0412 | 0.0380 | 3.00 |
| Cu a | 0.5131 | 0.6849 | 0.2754 | 0.0350 | 0.0386 | 0.0397 | 0.0378 | 2.98 |
| Zn a | 0.0874 | 0.4376 | 0.8609 | 0.0229 | 0.0235 | 0.0253 | 0.0239 | 1.89 |
| Zn a | 0.4277 | 0.9345 | 0.6929 | 0.0229 | 0.0243 | 0.0271 | 0.0248 | 1.96 |
| Zn a | 0.7656 | 0.4360 | 0.5233 | 0.0235 | 0.0242 | 0.0246 | 0.0241 | 1.90 |
| Zn a | 0.0901 | 0.9320 | 0.3667 | 0.0236 | 0.0244 | 0.0264 | 0.0248 | 1.96 |
| Zn a | 0.4220 | 0.4349 | 0.1943 | 0.0230 | 0.0240 | 0.0248 | 0.0240 | 1.89 |
| Zn a | 0.7892 | 0.9189 | 0.0309 | 0.0223 | 0.0278 | 0.0293 | 0.0264 | 2.09 |
| Ag a | 0.9298 | 0.9330 | 0.6982 | 0.0361 | 0.0383 | 0.0433 | 0.0392 | 3.10 |
| Ag a | 0.6034 | 0.4388 | 0.8584 | 0.0356 | 0.0382 | 0.0457 | 0.0398 | 3.14 |
| Ag a | 0.5944 | 0.9329 | 0.3629 | 0.0371 | 0.0381 | 0.0428 | 0.0393 | 3.10 |
| Ag a | 0.2631 | 0.4366 | 0.5257 | 0.0360 | 0.0383 | 0.0426 | 0.0390 | 3.08 |
| Ag a | 0.9271 | 0.4345 | 0.1939 | 0.0361 | 0.0378 | 0.0421 | 0.0387 | 3.05 |
| I a | 0.9727 | 0.5705 | 0.9737 | 0.0200 | 0.0246 | 0.0313 | 0.0253 | 2.00 |
| I a | 0.7864 | 0.0685 | 0.8287 | 0.0191 | 0.0257 | 0.0306 | 0.0252 | 1.99 |
| I a | 0.9040 | 0.2978 | 0.9045 | 0.0205 | 0.0253 | 0.0292 | 0.0250 | 1.98 |
| I a | 0.7057 | 0.8003 | 0.7403 | 0.0203 | 0.0252 | 0.0289 | 0.0248 | 1.96 |
| I a | 0.6359 | 0.0625 | 0.1393 | 0.0197 | 0.0251 | 0.0295 | 0.0248 | 1.96 |
| I a | 0.1231 | 0.5694 | 0.6588 | 0.0190 | 0.0255 | 0.0291 | 0.0245 | 1.94 |
| I a | 0.2387 | 0.7981 | 0.7355 | 0.0198 | 0.0245 | 0.0289 | 0.0244 | 1.92 |
| I a | 0.3768 | 0.3068 | 0.8956 | 0.0197 | 0.0243 | 0.0336 | 0.0259 | 2.04 |
| I a | 0.6318 | 0.5685 | 0.6380 | 0.0202 | 0.0250 | 0.0293 | 0.0248 | 1.96 |
| I a | 0.4615 | 0.0698 | 0.4908 | 0.0206 | 0.0261 | 0.0292 | 0.0253 | 2.00 |
| I a | 0.5739 | 0.3019 | 0.5627 | 0.0203 | 0.0234 | 0.0286 | 0.0241 | 1.90 |
| I a | 0.3724 | 0.7994 | 0.4059 | 0.0202 | 0.0257 | 0.0297 | 0.0252 | 1.99 |
| I a | 0.2976 | 0.0702 | 0.8029 | 0.0224 | 0.0261 | 0.0367 | 0.0284 | 2.24 |
| I a | 0.7985 | 0.5719 | 0.3227 | 0.0202 | 0.0255 | 0.0287 | 0.0248 | 1.96 |
| I a | 0.9004 | 0.7972 | 0.4065 | 0.0200 | 0.0245 | 0.0311 | 0.0252 | 1.99 |
| I a | 0.0412 | 0.3011 | 0.5722 | 0.0201 | 0.0256 | 0.0303 | 0.0253 | 2.00 |
| I a | 0.3012 | 0.5705 | 0.3053 | 0.0203 | 0.0244 | 0.0293 | 0.0247 | 1.95 |
| I a | 0.1033 | 0.0658 | 0.1667 | 0.0215 | 0.0280 | 0.0512 | 0.0336 | 2.65 |
| I a | 0.2345 | 0.2976 | 0.2369 | 0.0200 | 0.0246 | 0.0321 | 0.0256 | 2.02 |
| I a | 0.0741 | 0.8128 | 0.0627 | 0.0209 | 0.0269 | 0.0443 | 0.0307 | 2.42 |
| I a | 0.9669 | 0.0675 | 0.4776 | 0.0213 | 0.0251 | 0.0308 | 0.0257 | 2.03 |
| I a | 0.4633 | 0.5680 | 0.9923 | 0.0192 | 0.0252 | 0.0303 | 0.0249 | 1.97 |
| I a | 0.5819 | 0.7965 | 0.0698 | 0.0211 | 0.0278 | 0.0373 | 0.0287 | 2.27 |
| I a | 0.7012 | 0.3023 | 0.2406 | 0.0207 | 0.0256 | 0.0278 | 0.0247 | 1.95 |

| T (K) | Mean U of Na | Mean U of Cu | Mean U of Zn | Mean U of Ag | Mean U of I |
| --- | --- | --- | --- | --- | --- |
| 0 | 0.0073 | 0.0039 | 0.0028 | 0.0032 | 0.0023 |
| 100 | 0.0210 | 0.0132 | 0.0087 | 0.0134 | 0.0089 |
| 200 | 0.0397 | 0.0254 | 0.0166 | 0.0262 | 0.0174 |
| 300 | 0.0588 | 0.0379 | 0.0247 | 0.0392 | 0.0259 |
| 400 | 0.0781 | 0.0504 | 0.0328 | 0.0522 | 0.0345 |
| 600 | 0.1168 | 0.0755 | 0.0490 | 0.0782 | 0.0516 |
| 900 | 0.1749 | 0.1132 | 0.0734 | 0.1173 | 0.0774 |

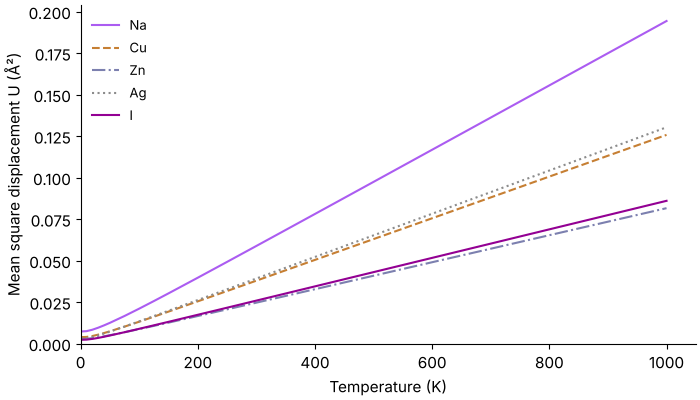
The harmonic mean square displacement along one direction in S894, averaged over directions and over each element's atoms. What remains at 0 K is zero-point motion.

#### The strongest X-ray line, worked through

For 0 1 −3, d = 3.5680 Å, so 2θ = 24.94° and sin θ/λ = 0.1401 per Å. Each element's sum is over its atoms in the calculated cell of 42, and holds their phases and thermal factors.

| Element | f (electrons) | Sum, real part | Imaginary part |
| --- | --- | --- | --- |
| Na | 9.16 | 0.931 | 0.187 |
| Cu | 25.71 | 3.658 | −4.309 |
| Zn | 26.48 | 3.318 | −4.699 |
| Ag | 41.74 | 2.802 | −3.769 |
| I | 46.39 | −17.860 | −14.004 |

Adding f times each sum gives |F| = 1163.7 electrons. The line's strength is |F|² times the number of equivalent reflections, 2, times the Lorentz and polarisation factor (1 + cos²2θ)/(sin²θ·cos θ) = 40.0. Neutrons have the same form without the factor 1 + cos²2θ.

#### Lines

From 2θ = 3.1° to 70°, 136 distinct reflections reach 1% of the strongest for X-rays or for neutrons. Reflections that overlap are listed apart.

| h k l | d (Å) | 2θ (°) | Equivalents | X-ray F (electrons) | X-ray strength (strongest = 100) | Neutron F (fm) | Neutron strength (strongest = 100) |
| --- | --- | --- | --- | --- | --- | --- | --- |
| 0 0 1 | 12.4877 | 7.07 | 2 | 43.3 | 1.8 | 3.5 | 0.6 |
| 0 1 0 | 11.9660 | 7.38 | 2 | 36.3 | 1.2 | 3.1 | 0.4 |
| 0 2 0 | 5.9830 | 14.79 | 2 | 95.8 | 2.0 | 4.3 | 0.2 |
| −1 1 1 | 5.5830 | 15.86 | 2 | 162.8 | 5.0 | 46.7 | 21.2 |
| 1 1 −1 | 5.5575 | 15.93 | 2 | 157.8 | 4.6 | 43.9 | 18.5 |
| 1 0 2 | 5.5560 | 15.94 | 2 | 148.9 | 4.1 | 44.0 | 18.5 |
| 1 2 2 | 5.5114 | 16.07 | 2 | 155.4 | 4.4 | 48.2 | 22.0 |
| 0 1 3 | 4.4348 | 20.01 | 2 | 231.7 | 6.3 | 21.4 | 2.8 |
| 2 1 1 | 4.4283 | 20.04 | 2 | 213.9 | 5.3 | 15.2 | 1.4 |
| 2 −1 1 | 3.5781 | 24.86 | 2 | 1138.4 | 96.3 | 155.3 | 97.3 |
| 0 1 −3 | 3.5680 | 24.94 | 2 | 1163.7 | 100.0 | 157.9 | 100.0 |
| 0 3 3 | 3.5576 | 25.01 | 2 | 1141.0 | 95.5 | 154.5 | 95.1 |
| 2 3 1 | 3.5410 | 25.13 | 2 | 1164.3 | 98.5 | 156.9 | 97.3 |
| −1 3 1 | 3.3776 | 26.37 | 2 | 223.0 | 3.3 | 48.9 | 8.6 |
| 1 −2 2 | 3.3760 | 26.38 | 2 | 192.2 | 2.4 | 39.7 | 5.7 |
| 1 3 −1 | 3.3606 | 26.50 | 2 | 152.7 | 1.5 | 42.3 | 6.4 |
| 1 4 2 | 3.3460 | 26.62 | 2 | 181.7 | 2.1 | 45.0 | 7.2 |
| 2 0 −2 | 3.1469 | 28.34 | 2 | 528.7 | 15.7 | 16.6 | 0.9 |
| 2 2 4 | 3.1205 | 28.58 | 2 | 543.8 | 16.4 | 19.4 | 1.2 |
| 0 4 0 | 2.9915 | 29.84 | 2 | 526.6 | 14.0 | 18.1 | 0.9 |
| −2 2 2 | 2.7915 | 32.04 | 2 | 358.0 | 5.5 | 39.4 | 3.9 |
| 2 2 −2 | 2.7787 | 32.19 | 2 | 222.1 | 2.1 | 18.9 | 0.9 |
| 2 0 4 | 2.7780 | 32.20 | 2 | 307.3 | 4.0 | 33.3 | 2.7 |
| 2 4 4 | 2.7557 | 32.46 | 2 | 275.6 | 3.2 | 26.4 | 1.7 |
| 3 0 0 | 2.7396 | 32.66 | 2 | 77.0 | 0.2 | 24.2 | 1.4 |
| −1 2 4 | 2.7373 | 32.69 | 2 | 308.6 | 3.9 | 61.3 | 9.0 |
| 1 0 −4 | 2.7367 | 32.70 | 2 | 294.4 | 3.6 | 61.8 | 9.2 |
| 3 2 0 | 2.7282 | 32.80 | 2 | 67.7 | 0.2 | 26.2 | 1.6 |
| 1 1 5 | 2.7277 | 32.81 | 2 | 120.2 | 0.6 | 29.8 | 2.1 |
| 3 1 3 | 2.7277 | 32.81 | 2 | 267.5 | 2.9 | 55.8 | 7.4 |
| 1 3 5 | 2.7201 | 32.90 | 2 | 112.0 | 0.5 | 23.9 | 1.4 |
| 3 3 3 | 2.7141 | 32.98 | 2 | 243.7 | 2.4 | 56.5 | 7.6 |
| 2 −3 1 | 2.4915 | 36.02 | 2 | 315.8 | 3.3 | 40.3 | 3.3 |
| 0 3 −3 | 2.4835 | 36.14 | 2 | 231.5 | 1.8 | 22.9 | 1.0 |
| 0 5 3 | 2.4765 | 36.24 | 2 | 275.2 | 2.5 | 29.7 | 1.7 |
| 2 5 1 | 2.4664 | 36.40 | 2 | 241.7 | 1.9 | 28.8 | 1.6 |
| 3 −2 0 | 2.3064 | 39.02 | 2 | 212.6 | 1.3 | 53.7 | 5.0 |
| 3 −1 3 | 2.3007 | 39.12 | 2 | 53.2 | 0.1 | 32.0 | 1.8 |
| 1 2 −4 | 2.2974 | 39.18 | 2 | 51.7 | 0.1 | 31.4 | 1.7 |
| 1 −1 5 | 2.2971 | 39.19 | 2 | 224.9 | 1.4 | 56.8 | 5.6 |
| 3 4 0 | 2.2861 | 39.38 | 2 | 184.2 | 0.9 | 50.4 | 4.3 |
| 1 5 5 | 2.2835 | 39.43 | 2 | 213.4 | 1.3 | 54.1 | 5.0 |
| 3 5 3 | 2.2764 | 39.56 | 2 | 74.2 | 0.2 | 34.3 | 2.0 |
| 1 −4 2 | 2.2419 | 40.19 | 2 | 125.2 | 0.4 | 41.8 | 2.9 |
| −1 5 1 | 2.2411 | 40.21 | 2 | 155.5 | 0.6 | 38.1 | 2.4 |
| 1 5 −1 | 2.2328 | 40.36 | 2 | 95.0 | 0.2 | 36.6 | 2.2 |
| 1 6 2 | 2.2272 | 40.47 | 2 | 174.6 | 0.8 | 46.4 | 3.5 |
| 0 2 6 | 2.2174 | 40.66 | 2 | 1245.7 | 39.8 | 207.2 | 69.2 |
| 4 2 2 | 2.2141 | 40.72 | 2 | 1230.9 | 38.8 | 203.0 | 66.3 |
| −2 4 2 | 2.1742 | 41.50 | 2 | 1205.1 | 35.6 | 202.0 | 63.4 |
| 2 −2 4 | 2.1701 | 41.58 | 2 | 1224.9 | 36.6 | 205.0 | 65.2 |
| 2 4 −2 | 2.1622 | 41.74 | 2 | 1222.8 | 36.2 | 203.8 | 63.9 |
| 2 6 4 | 2.1489 | 42.01 | 2 | 1221.3 | 35.6 | 204.4 | 63.6 |
| −3 1 3 | 2.0683 | 43.73 | 2 | 195.7 | 0.8 | 39.4 | 2.2 |
| 3 1 −3 | 2.0644 | 43.82 | 2 | 213.0 | 1.0 | 42.2 | 2.5 |
| 3 2 6 | 2.0530 | 44.07 | 2 | 195.3 | 0.8 | 42.1 | 2.5 |
| 3 4 6 | 2.0462 | 44.23 | 2 | 211.7 | 1.0 | 42.4 | 2.5 |
| 0 6 0 | 1.9943 | 45.44 | 2 | 417.2 | 3.5 | 50.2 | 3.3 |
| −4 1 1 | 1.8911 | 48.08 | 2 | 817.9 | 11.8 | 132.9 | 21.3 |
| −2 3 5 | 1.8890 | 48.13 | 2 | 816.5 | 11.7 | 136.1 | 22.3 |
| 2 1 −5 | 1.8866 | 48.20 | 2 | 819.9 | 11.8 | 134.1 | 21.6 |
| 4 3 −1 | 1.8816 | 48.33 | 2 | 816.8 | 11.6 | 137.1 | 22.4 |
| 4 1 5 | 1.8811 | 48.35 | 2 | 844.0 | 12.4 | 135.9 | 22.0 |
| 2 1 7 | 1.8806 | 48.36 | 2 | 814.7 | 11.5 | 133.4 | 21.2 |
| 2 5 7 | 1.8722 | 48.59 | 2 | 847.0 | 12.3 | 138.0 | 22.5 |
| 4 5 5 | 1.8687 | 48.69 | 2 | 812.7 | 11.3 | 135.5 | 21.6 |
| −3 3 3 | 1.8610 | 48.90 | 2 | 207.3 | 0.7 | 48.8 | 2.8 |
| 3 3 −3 | 1.8525 | 49.14 | 2 | 197.5 | 0.7 | 50.0 | 2.9 |
| 3 0 6 | 1.8520 | 49.16 | 2 | 175.1 | 0.5 | 46.3 | 2.5 |
| 3 6 6 | 1.8371 | 49.58 | 2 | 133.7 | 0.3 | 39.6 | 1.8 |
| 3 −4 0 | 1.8300 | 49.79 | 2 | 257.6 | 1.1 | 59.7 | 4.0 |
| 2 −5 1 | 1.8259 | 49.91 | 2 | 795.3 | 10.2 | 130.8 | 19.3 |
| 1 −3 5 | 1.8242 | 49.95 | 2 | 227.5 | 0.8 | 51.1 | 3.0 |
| 0 5 −3 | 1.8210 | 50.05 | 2 | 797.4 | 10.2 | 132.1 | 19.6 |
| 0 7 3 | 1.8168 | 50.17 | 2 | 794.7 | 10.1 | 132.3 | 19.6 |
| 3 6 0 | 1.8131 | 50.28 | 2 | 207.3 | 0.7 | 53.4 | 3.2 |
| 1 7 5 | 1.8128 | 50.29 | 2 | 182.4 | 0.5 | 50.1 | 2.8 |
| 2 7 1 | 1.8111 | 50.34 | 2 | 799.0 | 10.1 | 134.7 | 20.2 |
| 4 −2 2 | 1.7890 | 51.01 | 2 | 379.2 | 2.2 | 15.4 | 0.3 |
| 0 2 −6 | 1.7840 | 51.16 | 2 | 391.7 | 2.3 | 15.2 | 0.3 |
| 0 6 6 | 1.7788 | 51.32 | 2 | 378.0 | 2.2 | 14.5 | 0.2 |
| 4 6 2 | 1.7705 | 51.58 | 2 | 386.5 | 2.2 | 13.3 | 0.2 |
| −1 1 7 | 1.7242 | 53.07 | 2 | 218.5 | 0.7 | 51.9 | 2.7 |
| −1 3 7 | 1.7238 | 53.08 | 2 | 220.4 | 0.7 | 54.0 | 3.0 |
| 5 2 4 | 1.7190 | 53.24 | 2 | 195.6 | 0.5 | 53.1 | 2.9 |
| 5 4 4 | 1.7135 | 53.43 | 2 | 189.9 | 0.5 | 49.9 | 2.5 |
| −2 5 5 | 1.6582 | 55.36 | 2 | 255.1 | 0.8 | 36.0 | 1.2 |
| 2 −1 7 | 1.6546 | 55.49 | 2 | 230.5 | 0.7 | 36.1 | 1.2 |
| 1 −6 2 | 1.6528 | 55.56 | 2 | 121.6 | 0.2 | 39.4 | 1.5 |
| −1 7 1 | 1.6520 | 55.59 | 2 | 135.0 | 0.2 | 44.1 | 1.8 |
| 1 7 −1 | 1.6473 | 55.76 | 2 | 132.2 | 0.2 | 43.2 | 1.8 |
| 5 −1 1 | 1.6007 | 57.53 | 2 | 229.7 | 0.6 | 46.7 | 2.0 |
| −1 5 7 | 1.5960 | 57.71 | 2 | 227.1 | 0.6 | 38.6 | 1.3 |
| 1 0 8 | 1.5952 | 57.75 | 2 | 242.1 | 0.7 | 48.7 | 2.1 |
| 1 6 8 | 1.5892 | 57.99 | 2 | 223.6 | 0.6 | 48.0 | 2.0 |
| 5 5 1 | 1.5889 | 58.00 | 2 | 189.4 | 0.4 | 43.2 | 1.7 |
| 3 −2 6 | 1.5777 | 58.45 | 2 | 101.8 | 0.1 | 37.6 | 1.2 |
| 4 0 −4 | 1.5734 | 58.62 | 2 | 909.9 | 9.3 | 172.2 | 25.9 |
| 3 5 −3 | 1.5732 | 58.63 | 2 | 99.9 | 0.1 | 35.9 | 1.1 |
| 4 4 8 | 1.5602 | 59.17 | 2 | 938.7 | 9.7 | 178.1 | 27.3 |
| 5 0 −2 | 1.5144 | 61.15 | 2 | 274.0 | 0.8 | 64.7 | 3.4 |
| 5 2 −2 | 1.5114 | 61.28 | 2 | 239.5 | 0.6 | 56.5 | 2.6 |
| 3 3 9 | 1.5045 | 61.60 | 2 | 247.3 | 0.6 | 57.4 | 2.7 |
| 3 5 9 | 1.5014 | 61.74 | 2 | 237.9 | 0.6 | 59.8 | 2.9 |
| 0 8 0 | 1.4958 | 61.99 | 2 | 871.5 | 7.5 | 170.2 | 23.2 |
| 4 −4 2 | 1.4899 | 62.26 | 2 | 370.7 | 1.3 | 55.0 | 2.4 |
| 0 4 −6 | 1.4851 | 62.49 | 2 | 286.1 | 0.8 | 38.6 | 1.2 |
| 0 8 6 | 1.4806 | 62.70 | 2 | 350.6 | 1.2 | 49.5 | 1.9 |
| 4 8 2 | 1.4739 | 63.02 | 2 | 275.6 | 0.7 | 37.6 | 1.1 |
| 3 −5 3 | 1.4655 | 63.42 | 2 | 147.8 | 0.2 | 41.1 | 1.3 |
| −1 8 4 | 1.4610 | 63.64 | 2 | 120.7 | 0.1 | 37.1 | 1.1 |
| 3 9 3 | 1.4509 | 64.13 | 2 | 93.7 | 0.1 | 37.8 | 1.1 |
| 6 1 3 | 1.4368 | 64.84 | 2 | 601.4 | 3.2 | 113.5 | 9.7 |
| 0 1 9 | 1.4361 | 64.87 | 2 | 647.1 | 3.8 | 120.2 | 10.9 |
| 0 5 9 | 1.4341 | 64.98 | 2 | 608.5 | 3.3 | 111.9 | 9.4 |
| 6 5 3 | 1.4295 | 65.21 | 2 | 647.8 | 3.7 | 119.8 | 10.7 |
| −3 4 6 | 1.4269 | 65.35 | 2 | 200.0 | 0.4 | 49.7 | 1.8 |
| 3 2 −6 | 1.4240 | 65.49 | 2 | 217.3 | 0.4 | 53.8 | 2.1 |
| 2 −7 1 | 1.4218 | 65.61 | 2 | 286.6 | 0.7 | 38.5 | 1.1 |
| 5 1 7 | 1.4205 | 65.68 | 2 | 180.5 | 0.3 | 49.4 | 1.8 |
| 0 7 −3 | 1.4186 | 65.77 | 2 | 297.7 | 0.8 | 50.5 | 1.9 |
| 0 9 3 | 1.4160 | 65.91 | 2 | 314.2 | 0.9 | 51.4 | 1.9 |
| 5 −3 1 | 1.4141 | 66.01 | 2 | 195.9 | 0.3 | 46.6 | 1.6 |
| −4 5 1 | 1.4138 | 66.03 | 2 | 579.5 | 2.9 | 110.1 | 8.9 |
| 2 9 1 | 1.4124 | 66.10 | 2 | 268.8 | 0.6 | 39.3 | 1.1 |
| 4 −3 5 | 1.4109 | 66.18 | 2 | 592.7 | 3.0 | 110.9 | 9.0 |
| 5 7 7 | 1.4103 | 66.21 | 2 | 178.4 | 0.3 | 48.0 | 1.7 |
| −2 7 5 | 1.4100 | 66.23 | 2 | 587.0 | 3.0 | 108.7 | 8.6 |
| 2 −3 7 | 1.4091 | 66.28 | 2 | 631.6 | 3.4 | 116.0 | 9.8 |
| 1 −2 8 | 1.4090 | 66.28 | 2 | 210.2 | 0.4 | 52.2 | 2.0 |
| 2 5 −5 | 1.4070 | 66.39 | 2 | 626.7 | 3.4 | 118.8 | 10.3 |
| 1 8 8 | 1.4021 | 66.65 | 2 | 244.4 | 0.5 | 55.8 | 2.3 |
| 4 7 −1 | 1.4020 | 66.66 | 2 | 628.4 | 3.3 | 118.3 | 10.1 |
| 5 7 1 | 1.4005 | 66.73 | 2 | 158.3 | 0.2 | 42.1 | 1.3 |
| 2 9 7 | 1.3984 | 66.85 | 2 | 597.4 | 3.0 | 112.4 | 9.1 |
| 4 9 5 | 1.3954 | 67.01 | 2 | 638.6 | 3.4 | 119.7 | 10.3 |

### Limits

As a test, six supercells were drawn from the harmonic phonons' own distribution of displacements, with zero-point motion. This is the rms force that the harmonic constants miss in them, as a share of the whole, at the first of 100, 300 and 600 K where it passes 40%. A large share need not shift an element's mean frequency much.

| T (K) | All atoms of S894 | Na | Cu | Zn | Ag | I |
| --- | --- | --- | --- | --- | --- | --- |
| 300 | 37% | 49% | 50% | 31% | 47% | 34% |
| 600 | 49% | 63% | 61% | 44% | 58% | 46% |

Texture, absorption, anomalous scattering and diffuse scattering are left out. With the force constants interpolated between the supercell's own wave vectors, S894 has imaginary modes down to 0.14i THz, which are left out of any sum that meets them. At q = (−1/24, 1/12, 1/12) in the conventional cell's reciprocal axes, interpolation gives 0.14i THz, and a supercell that holds that wave vector gives 0.12 THz. So that mode is an artefact of the interpolation. In S894 49% of the rms force at 600 K isn't harmonic, so its values at that temperature and above are rough. For Cu in S894 50% of the rms force isn't harmonic at 300 K, so that element's motion is rough from there. No separate long-range electric term is added to the phonons, so the splitting of longitudinal from transverse optical modes is missing at Γ and rough near it.
